# Simulated properties of Fe5Pd4O2F14, polymorph S3

The nominal charges in Fe5Pd4O2F14 are Fe +2, Pd +2, O -2 and F -1. A structure search gave the polymorphs and their orderings their names. “The learned potential” is the interatomic potential of that search. Our DFT code, like VASP, is a plane-wave DFT code. These logs supplement a report on the compound, whose other calculations supply the inputs that aren't derived here.

S3, an ordered state, as relaxed in r²SCAN+rVV10 with no U, in fractional coordinates:
P-1; a 5.356, b 5.363, c 27.332, α 85.0, β 85.0, γ 63.1
Fe 2i 0.272 0.220 0.862
Fe 2i 0.260 0.231 0.350
Fe 2i 0.863 0.873 0.929
Fe 1h 0.500 0.500 0.500
Fe 2i 0.867 0.876 0.424
Fe 1e 0.500 0.500 0.000
Pd 2i 0.049 0.450 0.243
Pd 2i 0.450 0.050 0.756
Pd 2i 0.050 0.951 0.243
Pd 2i 0.450 0.550 0.758
O 2i 0.888 0.789 0.197
O 2i 0.791 0.886 0.710
F 2i 0.893 0.282 0.016
F 2i 0.418 0.799 0.544
F 2i 0.820 0.227 0.536
F 2i 0.986 0.133 0.385
F 2i 0.583 0.783 0.965
F 2i 0.855 0.039 0.105
F 2i 0.423 0.065 0.623
F 2i 0.108 0.578 0.380
F 2i 0.616 0.265 0.942
F 2i 0.346 0.042 0.132
F 2i 0.508 0.387 0.314
F 2i 0.040 0.491 0.906
F 2i 0.754 0.620 0.462
F 2i 0.404 0.491 0.831
Fe has 5 or 6 O/F at 1.88–2.01 Å; Pd has 2 O/F at 1.98–2.04 Å.
By those neighbours, the Fe polyhedra share corners with one another and form sheets; the Pd polyhedra share corners with one another and form isolated groups and sheets. All the bonds between cations and anions together form a three-dimensional network.

A calculation below may use another cell or other axes, or relax the structure again.

## Magnetism of Fe5Pd4O2F14, polymorph S3

These runs look for the magnetic ground state. They fix a Hubbard U, try several fillings of the open shells, and go on to compare spin orders where there are any to compare.

Starting structure, polymorph S3, as r²SCAN+rVV10 relaxed it
atoms  volume (Å³ an atom)
50     13.931

Our DFT code, linear response in r²SCAN+U, polymorph S3, in a first state, with U in = Fe 4.0 eV, Pd 4.0 eV, cell repeated 1×1×1
Crystal: 50 atoms, lattice volume = 696.556 Å³
Fe (atom 32 and its equivalents): n₀ = 5.6820, χ₀ = -0.3185 eV⁻¹, χ = -0.1194 eV⁻¹, U = 5.233 eV
Fe (atom 34 and its equivalents): n₀ = 5.6717, χ₀ = -0.3050 eV⁻¹, χ = -0.1176 eV⁻¹, U = 5.234 eV
Fe (atom 36 and its equivalents): n₀ = 5.5383, χ₀ = -0.1879 eV⁻¹, χ = -0.1029 eV⁻¹, U = 4.340 eV
Fe (atom 37 and its equivalents): n₀ = 5.6129, χ₀ = -1.1902 eV⁻¹, χ = -0.1204 eV⁻¹, U = 7.521 eV
Fe (atom 38 and its equivalents): n₀ = 5.5412, χ₀ = -0.2993 eV⁻¹, χ = -0.1123 eV⁻¹, U = 5.576 eV
Fe (atom 40 and its equivalents): n₀ = 5.6284, χ₀ = -1.6872 eV⁻¹, χ = -0.1249 eV⁻¹, U = 7.433 eV
Pd (atom 42 and its equivalents): n₀ = 9.2342, χ₀ = -0.2388 eV⁻¹, χ = -0.1127 eV⁻¹, U = 4.766 eV
Pd (atom 43 and its equivalents): n₀ = 9.2385, χ₀ = -0.2564 eV⁻¹, χ = -0.1139 eV⁻¹, U = 4.929 eV
(the other sites' lines are left out, though they count in each element's mean)

Our DFT code, linear response in r²SCAN+U, polymorph S3, in the lowest state of the search below, with U in = Fe 5.57 eV, Pd 4.5 eV, cell repeated 1×1×1
Crystal: 50 atoms, lattice volume = 696.556 Å³
Fe (atom 32 and its equivalents): n₀ = 5.6228, χ₀ = -0.2478 eV⁻¹, χ = -0.1093 eV⁻¹, U = 5.116 eV
Fe (atom 34 and its equivalents): n₀ = 5.6129, χ₀ = -0.2475 eV⁻¹, χ = -0.1096 eV⁻¹, U = 5.078 eV
Fe (atom 36 and its equivalents): n₀ = 5.4815, χ₀ = -0.1499 eV⁻¹, χ = -0.0884 eV⁻¹, U = 4.588 eV
Fe (atom 37 and its equivalents): n₀ = 5.5977, χ₀ = -1.7631 eV⁻¹, χ = -0.1095 eV⁻¹, U = 8.618 eV
Fe (atom 38 and its equivalents): n₀ = 5.4761, χ₀ = -0.1712 eV⁻¹, χ = -0.0922 eV⁻¹, U = 4.957 eV
Fe (atom 40 and its equivalents): n₀ = 5.6018, χ₀ = -1.8452 eV⁻¹, χ = -0.1151 eV⁻¹, U = 8.180 eV
Pd (atom 42 and its equivalents): n₀ = 9.2524, χ₀ = -0.2620 eV⁻¹, χ = -0.1068 eV⁻¹, U = 5.538 eV
Pd (atom 43 and its equivalents): n₀ = 9.2617, χ₀ = -0.2098 eV⁻¹, χ = -0.1068 eV⁻¹, U = 4.652 eV
(the other sites' lines are left out, though they count in each element's mean)



Occupation-matrix control in r²SCAN+U, polymorph S3, Fe with 6 electrons: 9 of 9 starts converged (the shell has 5 high-spin fillings), and the lowest 9 are listed
start                         above lowest (eV an ion)  gap (eV)  moments (μB)
↑ z2 xz yz x2-y2 xy, ↓ xz     0.0000                    0.00      O |m| 0.12 to 0.13 F |m| 0.06 to 0.13 Fe |m| 3.98 to 4.18 Pd |m| 0.05 to 0.42
↑ z2 xz yz x2-y2 xy, ↓ xy     0.0003                    0.00      O |m| 0.12 to 0.13 F |m| 0.06 to 0.13 Fe |m| 3.98 to 4.18 Pd |m| 0.05 to 0.42
↑ z2 xz yz x2-y2 xy, ↓ z2     0.0003                    0.00      O |m| 0.12 to 0.13 F |m| 0.06 to 0.13 Fe |m| 3.98 to 4.18 Pd |m| 0.05 to 0.42
↑ z2 xz yz x2-y2 xy, ↓ yz     0.0005                    0.00      O |m| 0.12 to 0.13 F |m| 0.06 to 0.13 Fe |m| 3.98 to 4.18 Pd |m| 0.05 to 0.42
↑ z2 xz yz x2-y2 xy, ↓ x2-y2  0.0112                    0.00      O |m| 0.13 to 0.14 F |m| 0.06 to 0.13 Fe |m| 3.99 to 4.18 Pd |m| 0.19 to 0.34
↑ z2 xz yz xy, ↓ yz xy        0.7765                    0.00      O |m| 0.09 to 0.13 F |m| 0.03 to 0.11 Fe |m| 0.19 to 4.18 Pd |m| 0.01 to 0.19
↑ z2 xz yz xy, ↓ xz xy        1.3953                    0.00      O |m| 0.01 to 0.13 Fe |m| 0.01 to 4.16 Pd |m| 0.01 to 0.13
↑ z2 yz xy, ↓ z2 yz xy        1.8258                    0.00      O |m| 0.01 to 0.12 Fe |m| 0.04 to 4.01 Pd |m| 0.06 to 0.31
↑ xz yz xy, ↓ xz yz xy        2.0280                    0.00      Fe |m| 0.00 to 0.96 Pd |m| 0.01 to 0.26

Occupation-matrix control in r²SCAN+U, polymorph S3, Pd with 8 electrons on four of the cell's eight Pd ions, over which the whole cell's energy is shared, while the others start as they last ended: 12 of 12 starts converged (the shell has 10 high-spin fillings), and the lowest 10 are listed. Heights are counted from the state that the search began with, which lies below them all
start                               above lowest (eV an ion)  gap (eV)  moments (μB)
↑ z2 xz yz x2-y2 xy, ↓ xz yz xy     0.0254                    0.00      O |m| 0.13 to 0.13 F |m| 0.07 to 0.13 Fe |m| 4.01 to 4.18 Pd |m| 0.21 to 0.31
↑ z2 xz yz x2-y2 xy, ↓ yz x2-y2 xy  0.0274                    0.00      O |m| 0.13 to 0.14 F |m| 0.06 to 0.13 Fe |m| 3.99 to 4.18 Pd |m| 0.19 to 0.34
↑ z2 xz yz x2-y2 xy, ↓ xz x2-y2 xy  0.0282                    0.00      O |m| 0.13 to 0.14 F |m| 0.06 to 0.13 Fe |m| 3.99 to 4.18 Pd |m| 0.19 to 0.34
↑ z2 xz yz x2-y2 xy, ↓ xz yz x2-y2  0.0282                    0.00      O |m| 0.13 to 0.14 F |m| 0.06 to 0.13 Fe |m| 3.99 to 4.18 Pd |m| 0.19 to 0.34
↑ z2 xz yz x2-y2 xy, ↓ z2 x2-y2 xy  0.0282                    0.00      O |m| 0.13 to 0.14 F |m| 0.06 to 0.13 Fe |m| 3.99 to 4.18 Pd |m| 0.19 to 0.34
↑ z2 xz yz x2-y2 xy, ↓ z2 yz xy     0.0282                    0.00      O |m| 0.13 to 0.14 F |m| 0.06 to 0.13 Fe |m| 3.99 to 4.18 Pd |m| 0.19 to 0.34
↑ z2 xz yz x2-y2 xy, ↓ z2 xz x2-y2  0.0282                    0.00      O |m| 0.13 to 0.14 F |m| 0.06 to 0.13 Fe |m| 3.99 to 4.18 Pd |m| 0.19 to 0.34
↑ z2 xz yz x2-y2 xy, ↓ z2 xz xy     0.0282                    0.00      O |m| 0.13 to 0.14 F |m| 0.06 to 0.13 Fe |m| 3.99 to 4.18 Pd |m| 0.19 to 0.34
↑ z2 xz yz x2-y2 xy, ↓ z2 xz yz     0.0282                    0.00      O |m| 0.13 to 0.14 F |m| 0.06 to 0.13 Fe |m| 3.99 to 4.18 Pd |m| 0.19 to 0.34
↑ xz yz x2-y2 xy, ↓ xz yz x2-y2 xy  0.0282                    0.00      O |m| 0.13 to 0.14 F |m| 0.06 to 0.13 Fe |m| 3.99 to 4.18 Pd |m| 0.19 to 0.34

Occupation-matrix control in r²SCAN+U, polymorph S3, Pd with 9 electrons on four of the cell's eight Pd ions, over which the whole cell's energy is shared, while the others start as they last ended: 5 of 5 starts converged (the shell has 5 high-spin fillings), and the lowest 5 are listed. Heights are counted from the state that the search began with, which lies below them all
start                                  above lowest (eV an ion)  gap (eV)  moments (μB)
↑ z2 xz yz x2-y2 xy, ↓ z2 xz yz x2-y2  0.0148                    0.00      O |m| 0.12 to 0.14 F |m| 0.06 to 0.13 Fe |m| 3.99 to 4.18 Pd |m| 0.03 to 0.41
↑ z2 xz yz x2-y2 xy, ↓ z2 xz yz xy     0.0148                    0.00      O |m| 0.12 to 0.14 F |m| 0.06 to 0.13 Fe |m| 3.99 to 4.18 Pd |m| 0.03 to 0.41
↑ z2 xz yz x2-y2 xy, ↓ xz yz x2-y2 xy  0.0282                    0.00      O |m| 0.13 to 0.14 F |m| 0.06 to 0.13 Fe |m| 3.99 to 4.18 Pd |m| 0.19 to 0.34
↑ z2 xz yz x2-y2 xy, ↓ z2 yz x2-y2 xy  0.0282                    0.00      O |m| 0.13 to 0.14 F |m| 0.06 to 0.13 Fe |m| 3.99 to 4.18 Pd |m| 0.19 to 0.34
↑ z2 xz yz x2-y2 xy, ↓ z2 xz x2-y2 xy  0.0282                    0.00      O |m| 0.13 to 0.14 F |m| 0.06 to 0.13 Fe |m| 3.99 to 4.18 Pd |m| 0.19 to 0.34

U-ramping in r²SCAN+U, polymorph S3
share of U  E (eV)         gap (eV)
0           -125695.98572  0.0
0.1         -125692.85206  0.0
0.2         -125689.79642  0.0
0.4         -125683.91001  0.0
0.6         -125678.31021  0.0
0.8         -125673.00021  0.0
1           -125667.99583  0.0

The routes to the ground state at that U, polymorph S3. Each is named for its start, which the run is free to leave. The fillings tried have the nominal charge's count of electrons, or one within an electron of it. Where none of them beat the state that the search began with, an element's lowest filling is that state's
route                          E (eV)         gap (eV)  moments (μB)
lowest of all                  -125670.24438  0.0       O +0.12,+0.12,-0.11,-0.11 Fe |m| 3.95 to 4.16 Pd +0.22,+0.23,+0.23,+0.22,-0.22,-0.32,-0.22,-0.32
each element's lowest filling  -125669.61052  0.0       O +0.14,+0.14,+0.13,+0.13 F |m| 0.06 to 0.13 Fe |m| 3.99 to 4.18 Pd -0.19,-0.20,-0.20,-0.19,+0.23,+0.33,+0.23,+0.33
Our code's search              -125670.24438  0.0       O +0.12,+0.12,-0.11,-0.11 Fe |m| 3.95 to 4.16 Pd +0.22,+0.23,+0.23,+0.22,-0.22,-0.32,-0.22,-0.32
U-ramping                      -125667.99583  0.0       O +0.13,+0.13,+0.10,+0.10 F |m| 0.05 to 0.13 Fe |m| 0.29 to 4.17 Pd -0.10,+0.07,+0.07,-0.10,-0.36,+0.27,-0.36,+0.27

Unlike fillings after relaxation of the cell and atoms in r²SCAN+U+D4, polymorph S3. The spin orders are calculated on filling 1
state      atoms  volume (Å³ an atom)  space group  E (eV)         gap (eV)  moments (μB)
filling 1  50     14.343               P-1          -125674.26678  0.0       O +0.11,+0.11,+0.11,+0.11 F |m| 0.11 to 0.13 Fe |m| 4.00 to 4.21 Pd -0.20,-0.16,-0.16,-0.20,-0.59,+0.66,-0.59,+0.66
filling 2  50     14.155               P1           -125666.61944  0.0       O +0.11,+0.09,+0.12,+0.07 F |m| 0.02 to 0.12 Fe |m| 0.02 to 4.11 Pd -0.05,-0.11,-0.05,-0.00,-0.10,+0.33,-0.30,+0.14

The same in HSE06+D4, polymorph S3
state      E (eV)         gap (eV)  moments (μB)
filling 1  -125504.63883  0.0       O +0.14,+0.14,+0.14,+0.14 F |m| 0.12 to 0.16 Fe |m| 3.92 to 4.17 Pd -0.07,+0.02,+0.02,-0.07,-0.41,+0.45,-0.41,+0.45
filling 2  -125497.31174  0.0       O +0.14,+0.10,+0.12,+0.09 F |m| 0.04 to 0.14 Fe |m| 0.13 to 4.06 Pd +0.05,+0.05,+0.05,+0.06,+0.06,+0.03,+0.07,+0.03

The primitive cell to which the supercells and wavevectors below refer, and its spins, polymorph S3
a =   5.4410   0.0827   0.1017  (Å; length 5.443)
b =   2.5354   4.8163  -0.0024  (Å; length 5.443)
c =   2.9813   1.2114  27.6299  (Å; length 27.817)
element  fractional position   moment (μB)
Fe       0.2845 0.2036 0.8552  +4.00
Fe       0.7160 0.7974 0.1447  +4.00
Fe       0.2839 0.2040 0.3553  +4.00
Fe       0.7168 0.7969 0.6446  +4.00
Fe       0.8801 0.8537 0.9264  +4.19
Fe       0.5004 0.5004 0.5000  +4.21
Fe       0.8800 0.8538 0.4265  +4.19
Fe       0.1204 0.1473 0.0735  +4.19
Fe       0.5003 0.5005 1.0000  +4.21
Fe       0.1208 0.1470 0.5734  +4.19
Pd       0.9992 0.0015 0.2501  -0.59
Pd       0.5014 0.4995 0.7499  +0.66
Pd       0.0014 0.9994 0.7499  -0.59
Pd       0.4993 0.5014 0.2500  +0.66
smaller moments, which no order below turns over: Pd -0.20, Pd -0.16, Pd -0.16, Pd -0.20
The search's lowest state has them antiparallel. They are parallel in all that follows, which therefore isn't the ground state.

Collinear spin orders in r²SCAN+U, polymorph S3: the lowest 14 of 20, each against parallel spins in its own supercell (rows of the matrix on the primitive cell)
supercell    spins                         above parallel (meV a primitive cell)  gap (eV)
100/010/001  uuuududduddddd                -1303.397                              0.00
100/010/001  uuuududduddddd                -1303.397                              0.00
100/010/001  udduduuuududdu                -1126.246                              0.00
100/010/001  uuuuuduududddd                -951.128                               0.00
100/010/001  uuuudddddddddd                -944.531                               0.00
100/011/002  uudddududddddddduuuuuuduuuuu  -932.171                               0.42
101/011/002  uuuudduuuduuuudddddudddddddd  -813.203                               0.00
101/011/002  dudduududuudduudduddududduud  -765.721                               0.00
101/011/002  udduuuuduuduudduuduuuudduddu  -753.871                               0.00
100/011/002  duduuuudddduudududduduuuuudd  -719.063                               0.14
100/010/001  ududduduuuudud                -704.977                               0.00
101/011/002  uduuuuuududduddduddddudddudu  -702.733                               0.00
100/010/001  uuuuududddddud                -689.439                               0.00
101/011/002  uduuuududdduuddddddduduuuddu  -688.761                               0.00

The order that is called the lowest from here on, polymorph S3
uuuududduddddd in 100/010/001

Orders of polymorph S3 that are left out of that ranking and of the fit
supercell    spins                         above parallel (meV a primitive cell)  why
100/010/001  uuuuuduudududu                -767.021                               A shell's filling changed, in it or in its cell's parallel start.
100/010/001  uuuududdududud                -872.501                               A shell's filling changed, in it or in its cell's parallel start.
100/010/001  uuuududduddudu                -1120.678                              A shell's filling changed, in it or in its cell's parallel start.
100/011/002  dududuuudddduuudduuuddduuudd  -753.785                               A shell's filling changed, in it or in its cell's parallel start.
100/011/002  uddududuududuuduududdddduuud  -714.340                               A shell's filling changed, in it or in its cell's parallel start.
200/010/001  ddududuuuudddduduudduddduudu  -671.586                               A shell's filling changed, in it or in its cell's parallel start.
100/011/002  ududduduuuuuduuududduududdud  -897.331                               A shell's filling changed, in it or in its cell's parallel start.
101/011/002  uddddduuuuuuddduuuuuduuudduu  -433.968                               A shell's filling changed, in it or in its cell's parallel start.
100/010/001  uuuuuuuuuuudud                -151.821                               A shell's filling changed, in it or in its cell's parallel start.
101/011/002  duuddduuuddduuuduuuuudduuudd  -559.535                               A shell's filling changed, in it or in its cell's parallel start.

Heisenberg fit, E = −Σ J s·s′ over pairs of unit spins within 7.0 Å, polymorph S3: 20 orders, rms energy 817.414 meV, rms miss of an order that is left out 52.106 meV
pair   distance (Å)  pairs a cell  J (meV)         error (meV)
Fe–Fe  3.62–3.77     20            -14.136         1.174
Fe–Fe  3.83–3.83     4             -14.785         5.402
Fe–Fe  4.93–5.05     6             -5.480          2.568
Fe–Fe  5.14–5.22     12            1.233           1.391
Fe–Fe  5.44–5.56     30            1.608           0.887
Fe–Fe  6.02–6.21     6             not determined
Fe–Fe  6.39–6.51     8             not determined
Fe–Fe  6.68–6.81     18            not determined
Fe–Pd  3.56–3.56     4             -13.674         7.346
Fe–Pd  3.94–3.94     4             -35.770         4.898
Fe–Pd  4.30–4.31     4             -16.104         3.109
Fe–Pd  4.62–4.72     8             -2.342          5.457
Fe–Pd  4.91–5.01     8             -1.548          3.276
Fe–Pd  5.51–5.52     4             not determined
Fe–Pd  5.77–5.77     4             not determined
Fe–Pd  6.31–6.33     8             not determined
Fe–Pd  6.53–6.54     4             not determined
Fe–Pd  6.81–6.96     12            not determined
Pd–Pd  2.78–2.78     4             22.419          6.177
Pd–Pd  4.68–4.68     4             -5.122          4.979
Pd–Pd  5.44–5.56     12            -3.986          2.134

Classical Monte Carlo on the fitted couplings, without anisotropy, polymorph S3. Those that aren't determined keep the damped fit's own values. The order parameter m is the root of the spins' share in their strongest wavevector, and the other columns are the largest cell's. χ is from the net moment's mean square with nothing subtracted, so in a cell with a net moment it grows with the cell
T (K)  m, 1008 spins  m, 1792 spins  m, 4032 spins  C (k_B a spin)  χ (μB/T a spin)  net moment / saturation  wavevector
81.2   0.874          0.871          0.869          1.08            1.33             0.111                    0 0 0
108    0.830          0.829          0.824          1.07            0.938            0.107                    0 0 0
143    0.770          0.766          0.760          1.16            0.636            0.102                    0 0 0
177    0.701          0.694          0.688          1.28            0.44             0.094                    0 0 0
234    0.533          0.530          0.512          1.59            0.196            0.072                    0 0 0
300    0.235          0.191          0.141          0.78            0.00751          0.015                    0.083 0 0
385    0.209          0.163          0.114          0.34            0.00489          0.013                    0 0.083 0.5
511    0.197          0.153          0.105          0.21            0.00369          0.013                    0 0.083 0
632    0.195          0.150          0.103          0.14            0.00349          0.015                    0.083 0 0

Peaks in that Monte Carlo, polymorph S3
spins  peak of m's variance (K)  maximum of smoothed C (K)  its height (k_B a spin)
1008   263.95                    252                        1.72
1792   264.99                    252                        1.84
4032   265.54                    252                        1.81
peak of m's variance for 8 sets of couplings drawn from the fit's errors, each cooled through half as many temperatures, 1008 spins (K): 285.22, 277.36, 268.33, 259.43, 249.6, 244.68, 256.36, 278.71
their standard deviation (K): 14.72
m at the lowest temperature (2 K), from the smallest cell to the largest: 0.997, 0.997, 0.997
the largest cell's strongest wavevector at the 48 temperatures below the peak: 0 0 0 at 48
its highest m there: 0.997

The lowest order after its own relaxation in r²SCAN+U+D4, polymorph S3
state         atoms  volume (Å³ an atom)  space group  E (eV)         gap (eV)  moments (μB)
lowest order  50     14.654               P-1          -125675.08115  0.361     Fe |m| 3.96 to 4.17 Pd -0.51,-0.41,-0.40,-0.51,-0.62,-0.73,-0.62,-0.73



Our DFT code, the lowest of the runs with spin–orbit coupling, polymorph S3. Fully relativistic potentials give this energy a zero of its own
Magnetization: |M| = 7.3565 μB,  M = (+5.3053, -5.0924, -0.1997) μB
E sigma→0 (E₀):  -125599.726274 eV
--- Hubbard shell moments (per corrected site; Tr N in electrons; μ in μ_B) ---
  shell 0 (Fe): Tr N=5.6081  μ_S=(+3.1113, -2.9904, -0.1149)  μ_L=(+0.0087, -0.0089, -0.0015)  μ=(+3.1200, -2.9993, -0.1165)
  shell 1 (Fe): Tr N=5.5941  μ_S=(+3.1210, -2.9999, -0.1152)  μ_L=(+0.0107, -0.0100, -0.0019)  μ=(+3.1317, -3.0098, -0.1171)
  shell 2 (Fe): Tr N=5.5942  μ_S=(+3.1210, -2.9999, -0.1152)  μ_L=(+0.0107, -0.0100, -0.0019)  μ=(+3.1317, -3.0098, -0.1171)
  shell 3 (Fe): Tr N=5.6081  μ_S=(+3.1113, -2.9904, -0.1149)  μ_L=(+0.0087, -0.0089, -0.0015)  μ=(+3.1200, -2.9993, -0.1164)
  shell 4 (Fe): Tr N=5.4881  μ_S=(-3.1924, +3.0683, +0.1179)  μ_L=(-0.0050, +0.0050, +0.0004)  μ=(-3.1974, +3.0733, +0.1183)
  (the other shells' lines are left out)

Our DFT code, high-frequency dielectric response in HSE06, polymorph S3
The run gave no tensor, so it sets no share of exact exchange, and the final method is HSE06+D4.

On the structure relaxed in HSE06+D4, polymorph S3 (50 atoms, P1, 13.576 Å³ an atom). The gaps are between the points of a coarse k-mesh, and so are upper limits
method and order          E (eV)         gap (eV)  net moment (μB)  moments (μB)
HSE06+D4, lowest order    -125505.76311  0.0       8.93             O +0.13,+0.14,+0.11,+0.14 Fe |m| 3.70 to 4.08 Pd -0.02,+0.00,-0.01,-0.01,-0.20,+0.02,-0.11,+0.05
HSE06+D4, parallel spins  -125504.79862  0.0       48.44            O +0.13,+0.13,+0.12,+0.14 F |m| 0.05 to 0.17 Fe |m| 3.75 to 4.10 Pd -0.01,+0.01,-0.00,-0.01,-0.18,+0.03,-0.09,+0.05
runs in which some moments turned over or changed size, to under a third, and which so ended in another state than they started in: that relaxation
the run started with parallel spins ended with some of them reversed

The lowest order's own cell after that relaxation, and its moments over 0.3 μB, polymorph S3. Some moments turned over or were lost in that relaxation, so this is no longer the lowest order
a =   5.3545   0.0769   0.0937  (Å; length 5.356)
b =   2.4912   4.7429  -0.0031  (Å; length 5.357)
c =   2.9029   1.2021  26.9705  (Å; length 27.153)
element  fractional position   moment (μB)
Fe       0.2787 0.2000 0.8510  +3.93
Fe       0.7222 0.7999 0.1487  +3.91
Fe       0.2833 0.1986 0.3594  +3.84
Fe       0.7165 0.8024 0.6400  +3.73
Fe       0.8752 0.8563 0.9265  -4.08
Fe       0.5008 0.5005 0.5004  +0.87
Fe       0.8790 0.8506 0.4297  -0.88
Fe       0.1267 0.1426 0.0733  -4.07
Fe       0.5007 0.4996 1.0000  +1.03
Fe       0.1220 0.1546 0.5703  -0.87

Our DFT code, HSE06+D4, polymorph S3: the lowest order once more, with slower mixing and whole bands filled, since none of the final hybrid runs ended in it. It is on the structure that r²SCAN+U+D4 relaxed, at 500 eV and on a 3×3×1 k-mesh
Crystal: 50 atoms, lattice volume = 732.697 Å³
Magnetization: 4.0000 μB (264.0000 up, 260.0000 down)
Absolute magnetization: 51.1443 μB (∫|ρ↑−ρ↓|, with the PAW one-centre terms)
E sigma→0 (E₀):  -125505.069246 eV
gap on that mesh (eV): 0.000
element  moment in r²SCAN+U (μB)  in HSE06 (μB)
Fe       +3.96                    +3.89
Fe       +3.96                    +3.89
Fe       +3.96                    +3.89
Fe       +3.96                    +3.89
Fe       -4.15                    -4.10
Fe       +4.17                    +4.12
Fe       -4.15                    -4.10
Fe       -4.15                    -4.10
Fe       +4.17                    +4.12
Fe       -4.15                    -4.10
Pd       -0.51                    -0.46
Pd       -0.41                    -0.41
Pd       -0.40                    -0.41
Pd       -0.51                    -0.46
Pd       -0.62                    -0.56
Pd       -0.73                    -0.75
Pd       -0.62                    -0.56
Pd       -0.73                    -0.75

### Limits

An order is the lowest only among the collinear ones that were tried, and on the one state of the open shells that they started from. Any temperature is for classical spins with fitted couplings. For an open f shell that isn't half filled, those leave out the shell's large anisotropy, and the temperature is no prediction.

## Thermal expansion and heat capacity of polymorph S3

The phonons here are calculated in the learned interatomic potential that was used for the structure search.

A harmonic crystal doesn't expand. A real one does because its frequencies change with strain, so that straining it can lower the phonons' free energy at the cost of some elastic energy. Two routes are taken. The first expands to first order about the static structure, which gives every direction. The second finds the least of the free energy over several volumes, which also gives the bulk modulus against temperature, but it keeps the static shape of the cell at each volume. Neither includes the change of frequency that the phonons' own amplitudes bring.

### Polymorph S3

The structure (P-1, 50 atoms) was taken from DFT and relaxed again in the learned potential, since phonons need a structure at rest in the forces that are used. Its volume went from 13.931 to 14.205 Å³ per atom, a change of 2.0%, and the furthest that an atom moved within the cell was 0.829 Å. The conventional cell is then a = 5.390, b = 5.390 and c = 27.746 Å, with α = 84.4°, β = 84.4° and γ = 62.5°. A shaken copy fell 1.1 meV per atom lower than the unshaken one had relaxed to, ending in C2/c, and that copy is the one used.

The force constants come from moving each of the 50 atoms of the primitive cell by ±0.02 Å along three axes, in a supercell of 3300 atoms whose shortest repeat is 37.6 Å. On a mesh of 12×12×2 wave vectors, which avoids Γ, the frequencies reach 19.93 THz and average 8.51 THz. The lowest is 0.29 THz, so none is imaginary.

The mesh's modes are spread as follows, per atom of the crystal. Each mode is divided among the elements by their shares of its kinetic energy.

| Frequency (THz) | All | O | F | Fe | Pd |
| --- | --- | --- | --- | --- | --- |
| 0.00 to 0.66 | 0.0032 | 0.0001 | 0.0008 | 0.0008 | 0.0014 |
| 0.66 to 1.33 | 0.0254 | 0.0010 | 0.0064 | 0.0055 | 0.0125 |
| 1.33 to 1.99 | 0.0912 | 0.0032 | 0.0328 | 0.0217 | 0.0335 |
| 1.99 to 2.66 | 0.1396 | 0.0032 | 0.0680 | 0.0308 | 0.0375 |
| 2.66 to 3.32 | 0.1738 | 0.0019 | 0.0945 | 0.0295 | 0.0478 |
| 3.32 to 3.99 | 0.2181 | 0.0030 | 0.1025 | 0.0266 | 0.0860 |
| 3.99 to 4.65 | 0.1633 | 0.0023 | 0.0951 | 0.0235 | 0.0425 |
| 4.65 to 5.32 | 0.1815 | 0.0018 | 0.1095 | 0.0274 | 0.0429 |
| 5.32 to 5.98 | 0.1942 | 0.0017 | 0.1227 | 0.0389 | 0.0310 |
| 5.98 to 6.64 | 0.2092 | 0.0018 | 0.1322 | 0.0419 | 0.0332 |
| 6.64 to 7.31 | 0.1810 | 0.0015 | 0.1114 | 0.0293 | 0.0388 |
| 7.31 to 7.97 | 0.1303 | 0.0011 | 0.0818 | 0.0222 | 0.0252 |
| 7.97 to 8.64 | 0.1146 | 0.0010 | 0.0749 | 0.0258 | 0.0129 |
| 8.64 to 9.30 | 0.0753 | 0.0006 | 0.0419 | 0.0281 | 0.0047 |
| 9.30 to 9.97 | 0.0444 | 0.0004 | 0.0216 | 0.0213 | 0.0011 |
| 9.97 to 10.63 | 0.0856 | 0.0006 | 0.0382 | 0.0457 | 0.0011 |
| 10.63 to 11.30 | 0.0739 | 0.0004 | 0.0272 | 0.0454 | 0.0010 |
| 11.30 to 11.96 | 0.0733 | 0.0004 | 0.0211 | 0.0512 | 0.0006 |
| 11.96 to 12.62 | 0.0222 | 0.0001 | 0.0059 | 0.0162 | 0.0001 |
| 12.62 to 13.29 | 0.0518 | 0.0016 | 0.0469 | 0.0031 | 0.0002 |
| 13.29 to 13.95 | 0.1067 | 0.0427 | 0.0546 | 0.0081 | 0.0012 |
| 13.95 to 14.62 | 0.1154 | 0.0334 | 0.0684 | 0.0098 | 0.0037 |
| 14.62 to 15.28 | 0.1396 | 0.0507 | 0.0659 | 0.0087 | 0.0143 |
| 15.28 to 15.95 | 0.1475 | 0.0140 | 0.1119 | 0.0173 | 0.0043 |
| 15.95 to 16.61 | 0.0390 | 0.0019 | 0.0320 | 0.0046 | 0.0006 |
| 17.27 to 17.94 | 0.0222 | 0.0005 | 0.0187 | 0.0031 | 0.0000 |
| 17.94 to 18.60 | 0.0476 | 0.0012 | 0.0415 | 0.0049 | 0.0000 |
| 18.60 to 19.27 | 0.0874 | 0.0313 | 0.0489 | 0.0066 | 0.0005 |
| 19.27 to 19.93 | 0.0428 | 0.0366 | 0.0028 | 0.0020 | 0.0014 |

#### Heat capacity and entropy

With x = hν/kT, a mode adds k·x²eˣ/(eˣ − 1)² to the heat capacity, k[x/(eˣ − 1) − ln(1 − e⁻ˣ)] to the entropy, and hν/2 + kT ln(1 − e⁻ˣ) to the free energy. These are averaged over the mesh, and given per atom. The mean square frequency is 97.77 THz², which corresponds to a Debye temperature of (h/k)·√(5⟨ν²⟩/3) = 613 K.

| T (K) | Free energy (meV) | Energy (meV) | Entropy (k) | Cv (k) | Cv (J/(g K)) |
| --- | --- | --- | --- | --- | --- |
| 0 | 52.78 | 52.78 | 0.0000 | 0.0000 | 0.0000 |
| 30 | 52.73 | 52.92 | 0.0759 | 0.1952 | 0.0405 |
| 40 | 52.63 | 53.15 | 0.1527 | 0.3493 | 0.0724 |
| 50 | 52.46 | 53.53 | 0.2484 | 0.5153 | 0.1068 |
| 75 | 51.62 | 55.08 | 0.5345 | 0.9150 | 0.1896 |
| 100 | 50.14 | 57.42 | 0.8456 | 1.2535 | 0.2598 |
| 125 | 47.98 | 60.44 | 1.1564 | 1.5333 | 0.3178 |
| 150 | 45.16 | 64.00 | 1.4571 | 1.7646 | 0.3657 |
| 200 | 37.66 | 72.40 | 2.0155 | 2.1117 | 0.4377 |
| 250 | 27.88 | 82.03 | 2.5136 | 2.3455 | 0.4861 |
| 300 | 16.08 | 92.50 | 2.9561 | 2.5043 | 0.5191 |
| 350 | 2.47 | 103.54 | 3.3510 | 2.6147 | 0.5419 |
| 400 | −12.74 | 114.99 | 3.7055 | 2.6934 | 0.5583 |
| 450 | −29.41 | 126.72 | 4.0263 | 2.7511 | 0.5702 |
| 500 | −47.40 | 138.67 | 4.3185 | 2.7943 | 0.5792 |
| 600 | −86.89 | 163.03 | 4.8336 | 2.8533 | 0.5914 |
| 700 | −130.49 | 187.79 | 5.2764 | 2.8904 | 0.5991 |
| 800 | −177.67 | 212.81 | 5.6641 | 2.9152 | 0.6042 |
| 900 | −227.99 | 238.01 | 6.0085 | 2.9325 | 0.6078 |
| 1000 | −281.12 | 263.33 | 6.3181 | 2.9450 | 0.6104 |

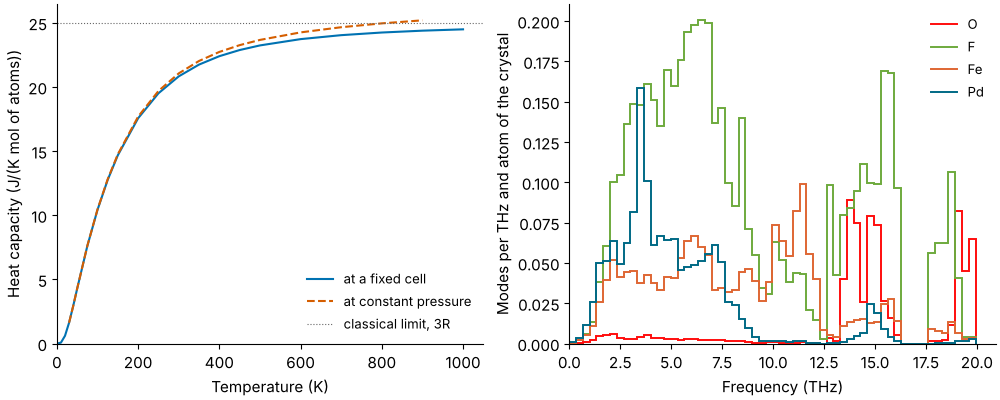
The lattice's heat capacity in S3 (left), and the density of the phonons from which it comes, divided among the elements by their shares of each mode's kinetic energy (right). The curve at constant pressure ends before the strain from warming passes 1.7% in the mean or 3% in one direction.

#### Stiffness

The cell was strained by ±0.6% in each of the six Voigt directions, with shears as engineering strains, and its atoms were relaxed each time. x, y and z are the Cartesian axes in which the conventional cell's unit vectors are a = (1.000, 0.005, 0.005), b = (0.457, 0.889, 0.005), c = (0.092, 0.056, 0.994). Stresses are in GPa, and positive in tension.

| Strain | xx | yy | zz | yz | xz | xy | Energy (meV/atom) | Largest shift (Å) |
| --- | --- | --- | --- | --- | --- | --- | --- | --- |
| +xx | 0.579 | 0.178 | 0.043 | −0.013 | 0.020 | 0.039 | 0.156 | 0.026 |
| −xx | −0.602 | −0.186 | −0.047 | 0.013 | −0.020 | −0.037 | 0.160 | 0.025 |
| +yy | 0.176 | 0.487 | 0.019 | 0.061 | 0.059 | 0.053 | 0.132 | 0.030 |
| −yy | −0.188 | −0.506 | −0.023 | −0.063 | −0.061 | −0.055 | 0.134 | 0.029 |
| +zz | 0.043 | 0.019 | 0.232 | −0.008 | −0.013 | 0.024 | 0.063 | 0.026 |
| −zz | −0.046 | −0.022 | −0.231 | 0.008 | 0.013 | −0.023 | 0.062 | 0.024 |
| +yz | −0.013 | 0.062 | −0.008 | 0.163 | 0.046 | −0.028 | 0.045 | 0.027 |
| −yz | 0.012 | −0.062 | 0.008 | −0.161 | −0.046 | 0.029 | 0.045 | 0.028 |
| +xz | 0.021 | 0.060 | −0.013 | 0.045 | 0.210 | −0.066 | 0.057 | 0.025 |
| −xz | −0.019 | −0.060 | 0.012 | −0.046 | −0.208 | 0.068 | 0.057 | 0.026 |
| +xy | 0.039 | 0.052 | 0.023 | −0.028 | −0.068 | 0.169 | 0.047 | 0.016 |
| −xy | −0.037 | −0.055 | −0.023 | 0.028 | 0.066 | −0.169 | 0.046 | 0.016 |

Each column of the stiffness is the difference between two such stresses over 0.012. So C₁₁ = (0.579 − (−0.602))/0.012 = 98.4 GPa. Making the matrix symmetric and giving it the relaxed structure's symmetry changes no entry by more than 0.1 GPa.

| C (GPa) | xx | yy | zz | yz | xz | xy |
| --- | --- | --- | --- | --- | --- | --- |
| xx | 98.4 | 30.4 | 7.4 | −2.1 | 3.3 | 6.4 |
| yy | 30.4 | 82.8 | 3.5 | 10.3 | 10.0 | 9.0 |
| zz | 7.4 | 3.5 | 38.6 | −1.3 | −2.1 | 3.9 |
| yz | −2.1 | 10.3 | −1.3 | 27.1 | 7.6 | −4.7 |
| xz | 3.3 | 10.0 | −2.1 | 7.6 | 34.8 | −11.2 |
| xy | 6.4 | 9.0 | 3.9 | −4.7 | −11.2 | 28.2 |

Its least eigenvalue is 16.9 GPa, so it resists every strain. Its inverse is the compliance S, and one over the sum of S's upper left nine entries is the static bulk modulus under even pressure, 24.2 GPa.

#### Grüneisen parameters

The force constants were calculated again in each of the twelve strained cells. A mode with eigenvector e and angular frequency ω then has γᵢ = −⟨e|∂D/∂εᵢ|e⟩/(2ω²) = −∂ln ω/∂εᵢ, where D is the dynamical matrix, and its volume parameter is the mean of γ along x, y and z. The optical modes at Γ are these. Each tensor is given the relaxed structure's symmetry, since a supercell can have less. Modes within 0.005 THz share their mean. No separate long-range electric term is added to the phonons, so the splitting of longitudinal from transverse optical modes is missing at Γ and rough near it.

| Mode | THz | Mostly | γ xx | γ yy | γ zz | γ volume |
| --- | --- | --- | --- | --- | --- | --- |
| 4 | 0.74 | Pd 63% | −1.05 | 2.22 | 0.68 | 0.62 |
| 5 | 0.76 | Fe 49% | 1.32 | 0.82 | 0.24 | 0.79 |
| 6 | 0.77 | Pd 81% | 0.87 | 1.49 | 0.84 | 1.07 |
| 7 | 0.87 | Pd 67% | 0.83 | 0.27 | 1.87 | 0.99 |
| 8 | 1.05 | F 35% | 1.33 | 1.07 | 0.24 | 0.88 |
| 9 | 1.31 | F 52% | −0.62 | −0.51 | −0.77 | −0.63 |
| 10 | 1.49 | Pd 47% | −1.11 | −0.88 | −0.66 | −0.88 |
| 11 | 1.74 | F 51% | −0.35 | 0.08 | −0.57 | −0.28 |
| 12 | 1.96 | F 63% | 2.38 | 3.23 | 4.15 | 3.25 |
| 13 | 1.99 | F 75% | 1.75 | 3.18 | 4.64 | 3.19 |
| 14 | 2.03 | F 53% | 0.16 | 0.26 | −0.14 | 0.09 |
| 15 | 2.08 | F 64% | 1.06 | 1.93 | 2.39 | 1.80 |
| 16 | 2.18 | F 73% | 1.87 | 2.98 | 4.61 | 3.15 |
| 17 | 2.50 | F 77% | 1.26 | 2.18 | 3.77 | 2.40 |
| 18 | 2.50 | F 87% | 1.26 | 2.18 | 3.77 | 2.40 |
| 19 | 2.67 | F 82% | 1.90 | 2.78 | 2.90 | 2.52 |
| 20 | 2.70 | F 79% | 0.08 | 0.81 | 2.94 | 1.28 |
| 21 | 2.92 | F 76% | 0.27 | 1.11 | 1.89 | 1.09 |
| 22 | 2.94 | F 81% | 0.77 | 1.15 | 2.25 | 1.39 |
| 23 | 3.00 | F 82% | 0.10 | 0.93 | 2.06 | 1.03 |
| 24 | 3.07 | F 89% | 0.53 | 1.23 | 2.38 | 1.38 |
| 25 | 3.30 | F 78% | 1.31 | 2.79 | 0.81 | 1.64 |
| 26 | 3.31 | F 75% | 2.65 | 3.06 | 3.39 | 3.03 |
| 27 | 3.37 | Pd 80% | 0.01 | 0.72 | 0.01 | 0.25 |
| 28 | 3.38 | Pd 59% | 0.25 | 1.38 | −0.28 | 0.45 |
| 29 | 3.50 | Pd 69% | 1.18 | 2.06 | 0.70 | 1.31 |
| 30 | 3.59 | Pd 69% | 0.59 | 0.40 | 0.46 | 0.48 |
| 31 | 3.61 | F 52% | 0.85 | 1.63 | 0.91 | 1.13 |
| 32 | 3.64 | Pd 92% | 1.64 | 2.26 | 0.20 | 1.37 |
| 33 | 3.64 | Pd 90% | 1.64 | 2.26 | 0.20 | 1.37 |
| 34 | 3.65 | F 66% | 0.18 | 0.63 | 1.60 | 0.80 |
| 35 | 3.79 | F 68% | 2.66 | 3.75 | 2.99 | 3.13 |
| 36 | 3.99 | Pd 62% | −0.14 | 0.23 | 0.00 | 0.03 |
| 37 | 4.11 | Pd 49% | 0.09 | 0.52 | 0.14 | 0.25 |
| 38 | 4.15 | F 85% | 0.41 | 0.46 | 0.98 | 0.62 |
| 39 | 4.27 | F 67% | −0.07 | 0.34 | 1.82 | 0.70 |
| 40 | 4.47 | Pd 72% | 1.71 | 1.23 | 0.19 | 1.04 |
| 41 | 4.58 | Pd 58% | 1.48 | 1.00 | 1.08 | 1.19 |
| 42 | 4.64 | F 90% | −0.02 | −0.22 | 2.23 | 0.66 |
| 43 | 4.82 | F 87% | −0.19 | 1.06 | 0.61 | 0.49 |
| 44 | 4.92 | F 61% | 0.70 | 1.37 | 0.62 | 0.89 |
| 45 | 5.04 | F 88% | −0.69 | −0.32 | 1.82 | 0.27 |
| 46 | 5.10 | F 67% | 1.05 | 1.25 | 1.46 | 1.25 |
| 47 | 5.11 | F 68% | 1.73 | 2.25 | 2.42 | 2.13 |
| 48 | 5.12 | F 79% | 0.98 | 1.60 | 1.76 | 1.45 |
| 49 | 5.14 | F 93% | −1.12 | −0.88 | 1.53 | −0.15 |
| 50 | 5.17 | Pd 69% | 1.03 | 1.02 | 0.14 | 0.73 |
| 51 | 5.20 | Pd 57% | 1.03 | 1.33 | 0.66 | 1.00 |
| 52 | 5.49 | F 59% | −0.04 | −0.26 | 0.46 | 0.05 |
| 53 | 5.56 | F 74% | 0.33 | 0.77 | 0.91 | 0.67 |
| 54 | 5.71 | F 62% | 0.23 | −0.27 | −0.28 | −0.11 |
| 55 | 5.75 | F 64% | −0.09 | −0.37 | 0.23 | −0.08 |
| 56 | 5.81 | F 72% | 1.03 | 0.52 | 0.56 | 0.71 |
| 57 | 5.90 | F 78% | 1.36 | 1.06 | 1.32 | 1.25 |
| 58 | 5.94 | F 78% | 1.01 | 1.35 | 1.21 | 1.19 |
| 59 | 6.00 | F 54% | −0.02 | −0.22 | 0.50 | 0.09 |
| 60 | 6.24 | F 53% | −0.04 | −0.35 | 0.19 | −0.07 |
| 61 | 6.27 | F 58% | 0.16 | 0.08 | −0.17 | 0.02 |
| 62 | 6.29 | F 51% | 0.39 | 0.31 | −0.21 | 0.16 |
| 63 | 6.30 | F 61% | 0.58 | 0.64 | 0.62 | 0.61 |
| 64 | 6.38 | F 66% | 0.47 | 0.21 | 0.85 | 0.51 |
| 65 | 6.47 | F 55% | 0.22 | 0.16 | 0.35 | 0.24 |
| 66 | 6.54 | F 57% | 0.23 | −0.01 | 0.08 | 0.10 |
| 67 | 6.67 | F 54% | 0.23 | 0.27 | 0.09 | 0.20 |
| 68 | 6.75 | F 72% | −0.07 | 0.09 | 0.03 | 0.02 |
| 69 | 6.86 | F 80% | −0.04 | 0.18 | 0.22 | 0.12 |
| 70 | 6.89 | F 68% | 0.22 | 0.09 | 0.49 | 0.27 |
| 71 | 6.96 | F 81% | 0.60 | 0.30 | 0.09 | 0.33 |
| 72 | 7.00 | F 74% | 0.77 | 0.45 | 0.13 | 0.45 |
| 73 | 7.15 | F 67% | 0.26 | 0.32 | 0.59 | 0.39 |
| 74 | 7.18 | F 61% | 0.17 | 0.27 | 0.44 | 0.29 |
| 75 | 7.33 | Pd 50% | 1.32 | 1.59 | 0.17 | 1.02 |
| 76 | 7.46 | Pd 84% | 2.41 | 2.29 | 0.18 | 1.63 |
| 77 | 7.47 | Pd 80% | 2.27 | 2.16 | 0.07 | 1.50 |
| 78 | 7.60 | F 52% | 0.53 | 0.45 | 0.22 | 0.40 |
| 79 | 7.69 | Pd 85% | 2.16 | 2.16 | 0.12 | 1.48 |
| 80 | 7.75 | F 94% | −0.03 | 0.37 | 0.57 | 0.30 |
| 81 | 7.77 | F 95% | 0.03 | 0.39 | 0.61 | 0.34 |
| 82 | 7.90 | Pd 67% | 2.07 | 1.68 | 0.06 | 1.27 |
| 83 | 8.11 | F 53% | 1.75 | 1.54 | 1.11 | 1.47 |
| 84 | 8.26 | F 75% | 1.37 | 1.27 | 1.53 | 1.39 |
| 85 | 8.43 | F 49% | 1.36 | 1.23 | 0.55 | 1.05 |
| 86 | 8.55 | F 45% | 1.69 | 1.11 | 0.79 | 1.20 |
| 87 | 8.56 | F 57% | 1.14 | 0.99 | 1.14 | 1.09 |
| 88 | 8.58 | F 95% | 1.13 | 0.75 | 1.12 | 1.00 |
| 89 | 8.61 | F 91% | 1.11 | 0.74 | 1.08 | 0.97 |
| 90 | 8.66 | F 83% | 1.19 | 1.34 | 1.10 | 1.21 |
| 91 | 8.67 | F 52% | 1.32 | 1.39 | 1.27 | 1.33 |
| 92 | 8.83 | F 62% | 1.20 | 1.25 | 1.14 | 1.20 |
| 93 | 8.97 | F 65% | 1.00 | 0.68 | 1.21 | 0.96 |
| 94 | 9.01 | F 58% | 1.13 | 1.25 | 0.65 | 1.01 |
| 95 | 9.32 | Fe 51% | 0.93 | 0.50 | 0.86 | 0.76 |
| 96 | 9.36 | Fe 44% | 0.89 | 0.93 | 0.19 | 0.67 |
| 97 | 9.44 | Fe 65% | 0.94 | 1.02 | 0.65 | 0.87 |
| 98 | 9.59 | Fe 62% | 0.94 | 1.09 | 0.47 | 0.83 |
| 99 | 9.76 | F 59% | 1.03 | 0.21 | 0.81 | 0.68 |
| 100 | 10.17 | F 53% | 0.93 | 0.56 | 0.94 | 0.81 |
| 101 | 10.31 | F 50% | 0.98 | 1.06 | 0.77 | 0.94 |
| 102 | 10.35 | Fe 60% | 0.50 | 0.37 | 0.58 | 0.48 |
| 103 | 10.40 | Fe 56% | 1.03 | 0.59 | 0.63 | 0.75 |
| 104 | 10.47 | Fe 74% | 0.55 | 1.06 | 0.21 | 0.61 |
| 105 | 10.54 | Fe 64% | 0.95 | 0.91 | 0.19 | 0.69 |
| 106 | 10.94 | Fe 80% | 0.87 | 0.16 | 0.56 | 0.53 |
| 107 | 11.05 | F 61% | 0.93 | −0.09 | 0.58 | 0.47 |
| 108 | 11.07 | Fe 84% | 0.76 | 0.98 | 0.94 | 0.90 |
| 109 | 11.08 | Fe 84% | 0.76 | 0.94 | 0.96 | 0.89 |
| 110 | 11.27 | Fe 58% | 0.88 | −0.06 | 0.63 | 0.48 |
| 111 | 12.86 | F 92% | −0.08 | −0.52 | 0.56 | −0.01 |
| 112 | 12.93 | F 86% | −0.23 | −0.68 | 0.80 | −0.04 |
| 113 | 13.18 | F 88% | 0.51 | 0.20 | −0.23 | 0.16 |
| 114 | 13.25 | F 72% | 0.23 | 0.06 | 0.01 | 0.10 |
| 115 | 13.39 | O 95% | −0.47 | −0.68 | 0.38 | −0.26 |
| 116 | 13.39 | O 92% | −0.47 | −0.68 | 0.38 | −0.26 |
| 117 | 13.45 | O 81% | −0.27 | 0.12 | 0.24 | 0.03 |
| 118 | 13.49 | O 67% | −0.23 | 0.13 | 0.17 | 0.02 |
| 119 | 13.76 | F 80% | 0.45 | 0.59 | 0.07 | 0.37 |
| 120 | 13.78 | F 81% | 0.40 | 0.49 | 0.15 | 0.34 |
| 121 | 13.95 | F 83% | 0.46 | 0.17 | −0.01 | 0.21 |
| 122 | 14.01 | F 82% | 0.27 | 0.11 | 0.00 | 0.13 |
| 123 | 14.49 | F 83% | 0.22 | 0.29 | −0.25 | 0.09 |
| 124 | 14.60 | F 84% | 0.33 | 0.39 | −0.16 | 0.19 |
| 125 | 14.63 | F 81% | 0.27 | −0.03 | 0.21 | 0.15 |
| 126 | 14.84 | F 84% | 0.23 | 0.27 | 0.11 | 0.20 |
| 127 | 14.91 | F 80% | 0.21 | −0.15 | 0.13 | 0.06 |
| 128 | 15.05 | O 73% | −0.40 | −0.46 | 0.19 | −0.22 |
| 129 | 15.08 | O 77% | −0.37 | −0.51 | 0.22 | −0.22 |
| 130 | 15.21 | F 81% | 0.04 | 0.00 | −0.01 | 0.01 |
| 131 | 15.26 | F 66% | 0.05 | −0.24 | 0.34 | 0.05 |
| 132 | 15.34 | F 63% | 0.13 | −0.10 | 0.28 | 0.10 |
| 133 | 15.68 | F 51% | −0.04 | 0.00 | 0.00 | −0.01 |
| 134 | 15.69 | O 48% | −0.12 | 0.06 | 0.07 | 0.01 |
| 135 | 15.77 | F 83% | 0.59 | 0.16 | −0.10 | 0.22 |
| 136 | 15.79 | F 82% | 0.31 | 0.29 | −0.03 | 0.19 |
| 137 | 15.84 | F 65% | 0.18 | 0.17 | 0.16 | 0.17 |
| 138 | 15.88 | F 61% | 0.26 | 0.11 | 0.12 | 0.16 |
| 139 | 15.98 | F 83% | 0.56 | 0.37 | 0.03 | 0.32 |
| 140 | 16.03 | F 81% | 0.63 | 0.30 | −0.01 | 0.31 |
| 141 | 17.64 | F 76% | 0.42 | 0.37 | −0.42 | 0.12 |
| 142 | 17.77 | F 84% | 0.44 | 0.30 | −0.44 | 0.10 |
| 143 | 18.67 | F 64% | 0.32 | 0.22 | −0.25 | 0.09 |
| 144 | 18.78 | F 90% | 0.30 | 0.14 | −0.41 | 0.01 |
| 145 | 18.92 | O 54% | 0.24 | 0.14 | 0.03 | 0.14 |
| 146 | 19.05 | O 62% | 0.23 | 0.13 | 0.15 | 0.17 |
| 147 | 19.05 | F 95% | 0.17 | 0.00 | −0.43 | −0.09 |
| 148 | 19.11 | F 74% | 0.18 | 0.02 | −0.16 | 0.01 |
| 149 | 19.93 | O 88% | 0.27 | 0.25 | 0.23 | 0.25 |
| 150 | 19.94 | O 88% | 0.28 | 0.25 | 0.24 | 0.26 |

Over the whole mesh, with the branches numbered by frequency at each wave vector:

| Branch | Range (THz) | Mean γ | Its standard deviation | Heat capacity at 300 K (k) | Mostly |
| --- | --- | --- | --- | --- | --- |
| 1 | 0.29 to 1.95 | −0.09 | 0.62 | 0.996 | Pd 42% |
| 2 | 0.31 to 2.01 | 0.18 | 0.59 | 0.995 | Pd 49% |
| 3 | 0.49 to 2.18 | 0.11 | 0.55 | 0.994 | Pd 47% |
| 4 | 0.63 to 2.22 | 0.28 | 0.49 | 0.994 | Pd 53% |
| 5 | 0.66 to 2.27 | 0.14 | 0.57 | 0.993 | F 38% |
| 6 | 0.79 to 2.33 | 0.44 | 0.48 | 0.992 | F 37% |
| 7 | 0.94 to 2.42 | 0.49 | 0.47 | 0.991 | F 42% |
| 8 | 1.07 to 2.46 | 0.58 | 0.53 | 0.991 | F 41% |
| 9 | 1.36 to 2.64 | 0.63 | 0.57 | 0.990 | F 49% |
| 10 | 1.47 to 2.70 | 0.47 | 0.47 | 0.989 | F 49% |
| 11 | 1.77 to 2.88 | 0.56 | 0.49 | 0.987 | F 49% |
| 12 | 1.89 to 2.91 | 0.85 | 0.51 | 0.987 | F 49% |
| 13 | 1.99 to 2.95 | 1.02 | 0.66 | 0.986 | F 52% |
| 14 | 2.06 to 2.98 | 0.88 | 0.61 | 0.985 | F 53% |
| 15 | 2.09 to 3.07 | 1.11 | 0.70 | 0.984 | F 57% |
| 16 | 2.13 to 3.16 | 1.01 | 0.66 | 0.983 | F 58% |
| 17 | 2.51 to 3.25 | 0.89 | 0.50 | 0.982 | F 58% |
| 18 | 2.52 to 3.31 | 1.04 | 0.60 | 0.981 | F 56% |
| 19 | 2.65 to 3.37 | 1.00 | 0.57 | 0.980 | F 55% |
| 20 | 2.67 to 3.41 | 1.14 | 0.49 | 0.979 | F 54% |
| 21 | 2.88 to 3.51 | 0.87 | 0.42 | 0.978 | F 56% |
| 22 | 2.95 to 3.53 | 0.81 | 0.34 | 0.977 | F 52% |
| 23 | 3.04 to 3.60 | 0.81 | 0.35 | 0.976 | F 47% |
| 24 | 3.10 to 3.64 | 0.77 | 0.35 | 0.975 | F 49% |
| 25 | 3.25 to 3.69 | 0.74 | 0.35 | 0.974 | F 47% |
| 26 | 3.31 to 3.74 | 0.66 | 0.36 | 0.974 | Pd 45% |
| 27 | 3.37 to 3.80 | 0.58 | 0.37 | 0.973 | Pd 45% |
| 28 | 3.40 to 3.85 | 0.77 | 0.41 | 0.972 | F 47% |
| 29 | 3.49 to 3.95 | 0.73 | 0.31 | 0.971 | F 48% |
| 30 | 3.53 to 3.98 | 0.69 | 0.26 | 0.970 | F 49% |
| 31 | 3.62 to 4.07 | 0.79 | 0.32 | 0.969 | F 54% |
| 32 | 3.64 to 4.11 | 0.79 | 0.30 | 0.968 | F 53% |
| 33 | 3.66 to 4.17 | 0.79 | 0.38 | 0.967 | F 56% |
| 34 | 3.69 to 4.27 | 0.78 | 0.38 | 0.966 | F 58% |
| 35 | 3.78 to 4.34 | 0.76 | 0.42 | 0.965 | F 59% |
| 36 | 3.93 to 4.39 | 0.59 | 0.21 | 0.963 | F 61% |
| 37 | 4.03 to 4.60 | 0.63 | 0.27 | 0.962 | F 59% |
| 38 | 4.10 to 4.64 | 0.68 | 0.26 | 0.960 | F 63% |
| 39 | 4.29 to 4.70 | 0.64 | 0.24 | 0.958 | F 55% |
| 40 | 4.32 to 4.73 | 0.72 | 0.24 | 0.957 | F 46% |
| 41 | 4.49 to 4.81 | 0.66 | 0.26 | 0.956 | F 59% |
| 42 | 4.58 to 4.83 | 0.65 | 0.20 | 0.954 | F 63% |
| 43 | 4.68 to 4.92 | 0.72 | 0.22 | 0.952 | F 62% |
| 44 | 4.76 to 4.99 | 0.65 | 0.28 | 0.951 | F 62% |
| 45 | 4.80 to 5.18 | 0.71 | 0.38 | 0.950 | F 62% |
| 46 | 4.88 to 5.26 | 0.63 | 0.29 | 0.949 | F 60% |
| 47 | 4.96 to 5.35 | 0.70 | 0.26 | 0.947 | F 58% |
| 48 | 5.01 to 5.37 | 0.69 | 0.25 | 0.945 | F 54% |
| 49 | 5.09 to 5.40 | 0.77 | 0.27 | 0.944 | F 59% |
| 50 | 5.15 to 5.45 | 0.79 | 0.29 | 0.943 | F 65% |
| 51 | 5.24 to 5.56 | 0.64 | 0.32 | 0.941 | F 63% |
| 52 | 5.32 to 5.58 | 0.57 | 0.27 | 0.939 | F 65% |
| 53 | 5.41 to 5.66 | 0.55 | 0.28 | 0.937 | F 64% |
| 54 | 5.48 to 5.74 | 0.49 | 0.26 | 0.936 | F 64% |
| 55 | 5.53 to 5.81 | 0.50 | 0.32 | 0.935 | F 63% |
| 56 | 5.59 to 5.87 | 0.49 | 0.32 | 0.933 | F 63% |
| 57 | 5.67 to 5.92 | 0.50 | 0.30 | 0.931 | F 64% |
| 58 | 5.72 to 5.96 | 0.56 | 0.22 | 0.930 | F 64% |
| 59 | 5.77 to 6.09 | 0.62 | 0.20 | 0.929 | F 62% |
| 60 | 5.88 to 6.23 | 0.61 | 0.23 | 0.927 | F 60% |
| 61 | 5.93 to 6.28 | 0.62 | 0.25 | 0.925 | F 62% |
| 62 | 5.97 to 6.29 | 0.62 | 0.24 | 0.924 | F 65% |
| 63 | 6.02 to 6.35 | 0.65 | 0.23 | 0.923 | F 63% |
| 64 | 6.09 to 6.39 | 0.61 | 0.24 | 0.921 | F 61% |
| 65 | 6.15 to 6.50 | 0.62 | 0.19 | 0.919 | F 63% |
| 66 | 6.23 to 6.62 | 0.63 | 0.19 | 0.917 | F 63% |
| 67 | 6.27 to 6.72 | 0.64 | 0.28 | 0.916 | F 59% |
| 68 | 6.34 to 6.79 | 0.63 | 0.26 | 0.914 | F 62% |
| 69 | 6.38 to 6.84 | 0.57 | 0.24 | 0.913 | F 65% |
| 70 | 6.46 to 6.86 | 0.62 | 0.24 | 0.912 | F 64% |
| 71 | 6.52 to 6.99 | 0.66 | 0.20 | 0.910 | F 66% |
| 72 | 6.58 to 7.03 | 0.63 | 0.21 | 0.908 | F 65% |
| 73 | 6.60 to 7.17 | 0.62 | 0.23 | 0.906 | F 65% |
| 74 | 6.62 to 7.18 | 0.58 | 0.22 | 0.905 | F 65% |
| 75 | 6.71 to 7.38 | 0.88 | 0.32 | 0.903 | F 53% |
| 76 | 6.75 to 7.46 | 0.84 | 0.33 | 0.901 | F 53% |
| 77 | 6.80 to 7.49 | 0.99 | 0.29 | 0.899 | F 46% |
| 78 | 6.81 to 7.59 | 0.89 | 0.28 | 0.897 | F 51% |
| 79 | 6.96 to 7.75 | 0.74 | 0.22 | 0.894 | F 71% |
| 80 | 7.06 to 7.76 | 0.64 | 0.17 | 0.893 | F 74% |
| 81 | 7.11 to 7.80 | 0.84 | 0.24 | 0.890 | F 69% |
| 82 | 7.14 to 7.91 | 0.99 | 0.19 | 0.888 | F 66% |
| 83 | 7.22 to 8.17 | 1.01 | 0.14 | 0.886 | F 66% |
| 84 | 7.24 to 8.27 | 1.02 | 0.13 | 0.883 | F 65% |
| 85 | 7.51 to 8.39 | 1.06 | 0.12 | 0.880 | F 59% |
| 86 | 7.65 to 8.52 | 1.02 | 0.11 | 0.875 | F 58% |
| 87 | 7.81 to 8.55 | 1.01 | 0.10 | 0.871 | F 60% |
| 88 | 7.92 to 8.59 | 0.97 | 0.10 | 0.868 | F 63% |
| 89 | 8.12 to 8.61 | 1.14 | 0.09 | 0.863 | F 73% |
| 90 | 8.24 to 8.68 | 1.14 | 0.11 | 0.860 | F 73% |
| 91 | 8.29 to 8.76 | 1.13 | 0.10 | 0.858 | F 69% |
| 92 | 8.49 to 8.82 | 1.10 | 0.14 | 0.855 | F 62% |
| 93 | 8.68 to 9.05 | 1.05 | 0.12 | 0.849 | F 53% |
| 94 | 8.79 to 9.17 | 0.98 | 0.11 | 0.845 | F 51% |
| 95 | 8.98 to 9.37 | 0.92 | 0.13 | 0.839 | F 58% |
| 96 | 9.25 to 9.66 | 0.85 | 0.06 | 0.829 | F 57% |
| 97 | 9.47 to 10.13 | 0.82 | 0.06 | 0.816 | Fe 53% |
| 98 | 9.54 to 10.21 | 0.85 | 0.06 | 0.812 | Fe 56% |
| 99 | 9.82 to 10.31 | 0.77 | 0.07 | 0.806 | Fe 51% |
| 100 | 10.00 to 10.50 | 0.81 | 0.09 | 0.801 | Fe 56% |
| 101 | 10.18 to 10.67 | 0.81 | 0.10 | 0.796 | Fe 53% |
| 102 | 10.27 to 10.90 | 0.73 | 0.11 | 0.790 | Fe 50% |
| 103 | 10.45 to 11.27 | 0.64 | 0.06 | 0.781 | Fe 60% |
| 104 | 10.49 to 11.42 | 0.63 | 0.07 | 0.775 | Fe 65% |
| 105 | 10.60 to 11.67 | 0.71 | 0.07 | 0.770 | Fe 67% |
| 106 | 10.84 to 11.72 | 0.70 | 0.09 | 0.766 | Fe 62% |
| 107 | 11.07 to 11.84 | 0.76 | 0.08 | 0.759 | Fe 75% |
| 108 | 11.08 to 11.90 | 0.74 | 0.08 | 0.757 | Fe 71% |
| 109 | 11.12 to 12.49 | 0.74 | 0.09 | 0.747 | Fe 72% |
| 110 | 11.25 to 12.52 | 0.72 | 0.10 | 0.744 | Fe 71% |
| 111 | 12.80 to 12.98 | −0.05 | 0.03 | 0.711 | F 92% |
| 112 | 12.80 to 13.01 | −0.05 | 0.02 | 0.710 | F 91% |
| 113 | 13.17 to 13.62 | 0.19 | 0.04 | 0.694 | F 86% |
| 114 | 13.24 to 13.63 | 0.23 | 0.05 | 0.688 | F 84% |
| 115 | 13.39 to 13.94 | −0.03 | 0.21 | 0.680 | O 50% |
| 116 | 13.40 to 13.98 | −0.10 | 0.18 | 0.678 | O 66% |
| 117 | 13.45 to 14.04 | −0.01 | 0.14 | 0.676 | O 54% |
| 118 | 13.48 to 14.11 | 0.03 | 0.11 | 0.674 | O 50% |
| 119 | 13.67 to 14.18 | 0.05 | 0.11 | 0.671 | O 48% |
| 120 | 13.74 to 14.32 | 0.06 | 0.13 | 0.668 | O 46% |
| 121 | 13.96 to 14.52 | 0.14 | 0.14 | 0.661 | F 65% |
| 122 | 14.02 to 14.59 | 0.17 | 0.11 | 0.657 | F 69% |
| 123 | 14.30 to 14.67 | 0.17 | 0.09 | 0.651 | F 76% |
| 124 | 14.42 to 14.72 | 0.22 | 0.07 | 0.647 | F 77% |
| 125 | 14.56 to 14.89 | 0.05 | 0.13 | 0.643 | F 51% |
| 126 | 14.61 to 14.96 | −0.03 | 0.13 | 0.640 | O 47% |
| 127 | 14.67 to 15.01 | 0.00 | 0.12 | 0.637 | O 43% |
| 128 | 14.80 to 15.11 | 0.03 | 0.12 | 0.634 | F 42% |
| 129 | 14.92 to 15.24 | 0.05 | 0.06 | 0.629 | F 44% |
| 130 | 15.02 to 15.29 | 0.07 | 0.04 | 0.626 | F 45% |
| 131 | 15.11 to 15.38 | 0.08 | 0.05 | 0.623 | F 65% |
| 132 | 15.22 to 15.50 | 0.09 | 0.05 | 0.619 | F 73% |
| 133 | 15.39 to 15.68 | 0.09 | 0.07 | 0.614 | F 71% |
| 134 | 15.41 to 15.69 | 0.08 | 0.07 | 0.613 | F 69% |
| 135 | 15.55 to 15.78 | 0.11 | 0.09 | 0.609 | F 79% |
| 136 | 15.59 to 15.80 | 0.15 | 0.09 | 0.608 | F 79% |
| 137 | 15.67 to 15.90 | 0.23 | 0.04 | 0.603 | F 81% |
| 138 | 15.81 to 15.94 | 0.27 | 0.03 | 0.599 | F 83% |
| 139 | 15.93 to 16.04 | 0.23 | 0.05 | 0.596 | F 82% |
| 140 | 15.94 to 16.07 | 0.24 | 0.04 | 0.594 | F 82% |
| 141 | 17.65 to 18.06 | −0.02 | 0.05 | 0.528 | F 85% |
| 142 | 17.71 to 18.15 | 0.03 | 0.05 | 0.523 | F 85% |
| 143 | 18.03 to 18.69 | 0.01 | 0.03 | 0.505 | F 85% |
| 144 | 18.04 to 18.76 | 0.00 | 0.02 | 0.503 | F 88% |
| 145 | 18.43 to 18.95 | 0.01 | 0.04 | 0.496 | F 75% |
| 146 | 18.44 to 19.03 | −0.02 | 0.04 | 0.494 | F 85% |
| 147 | 19.06 to 19.32 | 0.22 | 0.05 | 0.482 | O 74% |
| 148 | 19.09 to 19.33 | 0.20 | 0.06 | 0.481 | O 68% |
| 149 | 19.40 to 19.93 | 0.26 | 0.01 | 0.465 | O 86% |
| 150 | 19.41 to 19.93 | 0.26 | 0.01 | 0.465 | O 86% |

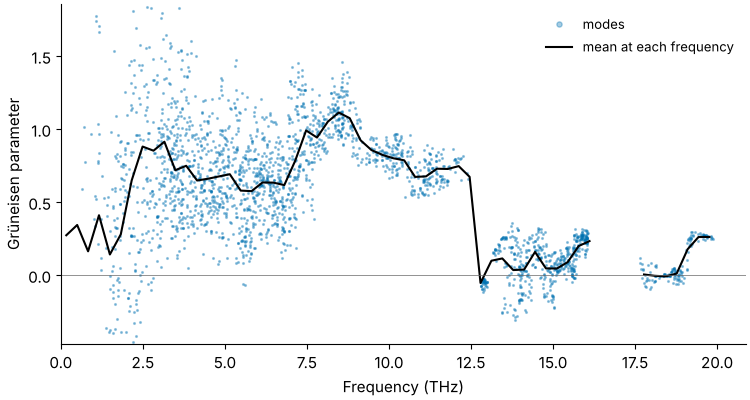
The volume Grüneisen parameters of 2,500 modes of S3 picked at random from the mesh, of which 25 lie outside the plot. A positive one softens as the crystal swells. Modes with a negative one hold 8.1% of the heat capacity at 300 K.

#### Expansion to first order

Warming at a fixed cell builds up a thermal pressure, positive in compression, whose slope with temperature is Σ c·γᵢ/V over the modes, where c is a mode's heat capacity. Letting the cell yield turns that into α = S·Σ c·γ/V. At 300 K, Cv = 2.5043 k per atom and V = 14.205 Å³ per atom, so Cv/V = 2.4341 MPa/K.

| Direction | γ, weighted by heat capacity | Thermal pressure's slope (MPa/K) | α (10⁻⁶/K) |
| --- | --- | --- | --- |
| xx | 0.637 | 1.550 | 8.90 |
| yy | 0.688 | 1.674 | 21.88 |
| zz | 0.479 | 1.165 | 27.78 |
| yz | −0.048 | −0.116 | −10.33 |
| xz | −0.078 | −0.190 | −16.83 |
| xy | −0.050 | −0.122 | −25.57 |

The first three add up to a volume coefficient of 58.6×10⁻⁶/K, and the shears are engineering strains. The tensor's principal values are −2.2, 29.7, 31.0×10⁻⁶/K. Zero-point motion alone swells the static cell by 0.95% in volume. The heat capacity at constant pressure adds T·V·α·C·α, which is 0.0279 k per atom at 300 K.

| T (K) | γ = αBV/Cv | α along a (10⁻⁶/K) | along b | along c | α volume | Volume over the static one (%) | Cp (J/(K mol of atoms)) |
| --- | --- | --- | --- | --- | --- | --- | --- |
| 30 | 0.648 | 0.25 | 0.25 | 1.04 | 5.08 | 0.949 | 1.624 |
| 40 | 0.687 | 0.64 | 0.64 | 2.65 | 9.63 | 0.956 | 2.906 |
| 50 | 0.697 | 1.17 | 1.17 | 4.51 | 14.42 | 0.968 | 4.288 |
| 75 | 0.697 | 2.69 | 2.69 | 9.28 | 25.61 | 1.019 | 7.621 |
| 100 | 0.688 | 4.11 | 4.11 | 13.45 | 34.62 | 1.095 | 10.453 |
| 125 | 0.673 | 5.25 | 5.25 | 16.71 | 41.40 | 1.190 | 12.800 |
| 150 | 0.655 | 6.15 | 6.15 | 19.16 | 46.37 | 1.300 | 14.748 |
| 200 | 0.622 | 7.40 | 7.40 | 22.36 | 52.75 | 1.550 | 17.686 |
| 250 | 0.599 | 8.18 | 8.18 | 24.21 | 56.36 | 1.823 | 19.681 |
| 300 | 0.583 | 8.68 | 8.68 | 25.35 | 58.56 | 2.111 | 21.054 |
| 350 | 0.572 | 9.02 | 9.02 | 26.09 | 59.97 | 2.407 | 22.022 |
| 400 | 0.564 | 9.26 | 9.26 | 26.59 | 60.92 | 2.710 | 22.726 |
| 450 | 0.558 | 9.43 | 9.43 | 26.95 | 61.60 | 3.016 | 23.254 |
| 500 | 0.554 | 9.56 | 9.56 | 27.21 | 62.09 | 3.325 | 23.662 |
| 600 | 0.548 | 9.74 | 9.74 | 27.56 | 62.74 | 3.950 | 24.248 |
| 700 | 0.544 | 9.85 | 9.85 | 27.77 | 63.14 | 4.579 | 24.651 |
| 800 | 0.542 | 9.92 | 9.92 | 27.92 | 63.40 | 5.212 | 24.951 |
| 900 | 0.540 | 9.97 | 9.97 | 28.01 | 63.58 | 5.847 | 25.188 |

Under 30 K the mesh is too coarse for the few modes that count. By 1000 K the strain from warming has passed 1.7% in the mean or 3% in one direction, and a theory of first order gives no value.

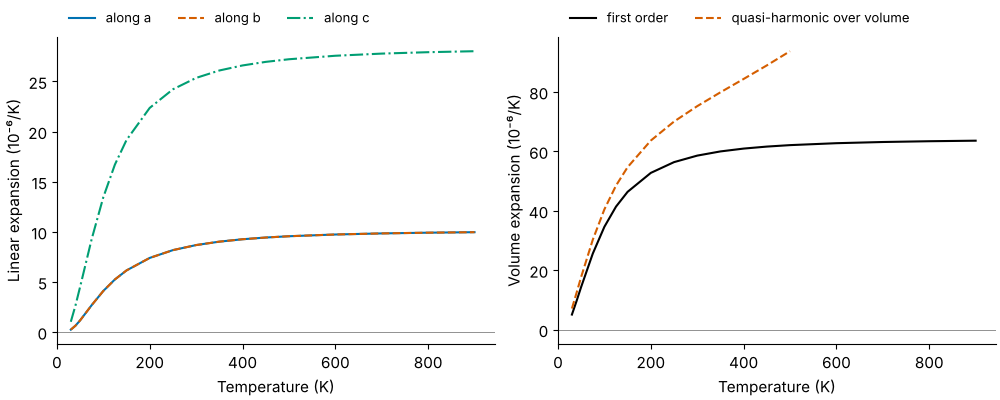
The coefficients of thermal expansion of S3, along the conventional cell's axes to first order (left) and of its volume (right). The first-order curves end before the strain from warming passes 1.7% in the mean or 3% in one direction. The quasi-harmonic curve ends where its least free energy leaves the volumes in the fit, or at 1,000 K.

#### The quasi-harmonic approximation over volume

At each of these volumes the cell's shape and the atoms were relaxed in the static potential, and the phonons were calculated again. Energies are in meV per atom, the static one being measured from the static minimum.

| Change (%) | Volume (Å³/atom) | Static energy | Static pressure (GPa) | Lowest mode (THz) | Mean (THz) | Phonons' free energy at 0 K | 300 K | 600 K | 900 K | In the fit |
| --- | --- | --- | --- | --- | --- | --- | --- | --- | --- | --- |
| −3.5 | 13.707 | 1.41 | 0.940 | 0.29 | 8.626 | 53.51 | 17.68 | −83.90 | −223.57 | yes |
| −2.0 | 13.921 | 0.44 | 0.511 | 0.29 | 8.574 | 53.19 | 16.99 | −85.18 | −225.46 | yes |
| −1.0 | 14.063 | 0.11 | 0.248 | 0.29 | 8.540 | 52.98 | 16.53 | −86.04 | −226.73 | yes |
| 0.0 | 14.205 | 0.00 | 0.000 | 0.29 | 8.508 | 52.78 | 16.08 | −86.89 | −227.99 | yes |
| 1.0 | 14.347 | 0.11 | −0.234 | 0.29 | 8.475 | 52.58 | 15.63 | −87.74 | −229.24 | yes |
| 2.0 | 14.489 | 0.41 | −0.456 | 0.29 | 8.443 | 52.38 | 15.16 | −88.60 | −230.53 | yes |
| 3.5 | 14.702 | 1.23 | −0.765 | 0.29 | 8.395 | 52.08 | 14.45 | −89.95 | −232.53 | yes |
| 5.0 | 14.915 | 2.44 | −1.045 | 0.27 | 8.346 | 51.78 | 13.65 | −91.46 | −234.77 | yes |
| 7.0 | 15.199 | 4.67 | −1.720 | 0.27 | 8.258 | 51.23 | 12.66 | −93.24 | −237.38 | no |
| 9.5 | 15.554 | 10.63 | −3.628 | 0.30 | 8.063 | 50.02 | 11.86 | −94.17 | −238.56 | no |

Modes that are imaginary or under 0.1 THz are left out of the sums, and take their entropy with them. So the fit uses the longest run of volumes round the static one in which a real lowest mode keeps a third of its frequency, the share that is left out changes by under 0.05%, the cell relaxed, and the results lie on smooth curves.

The static energy is fitted by a third-order Birch–Murnaghan curve, which gives the calculated pressures within 0.01 GPa, and the phonons' free energy by a parabola, which misses it at 300 K by at most 0.027 meV per atom. Their sum F is least at the equilibrium volume. There B = V·∂²F/∂V², α = (∂s/∂V)/B with s the entropy, and Cp = Cv + T·V·B·α².

| T (K) | Volume (Å³/atom) | B (GPa) | α volume (10⁻⁶/K) | The same to first order | Cp (J/(K mol of atoms)) |
| --- | --- | --- | --- | --- | --- |
| 0 | 14.3429 | 23.3 | 0.0 | 0.0 | 0.000 |
| 50 | 14.3471 | 23.1 | 17.8 | 14.4 | 4.338 |
| 75 | 14.3559 | 23.0 | 30.3 | 25.6 | 7.689 |
| 100 | 14.3685 | 22.7 | 40.5 | 34.6 | 10.530 |
| 125 | 14.3848 | 22.5 | 48.5 | 41.4 | 12.882 |
| 150 | 14.4032 | 22.3 | 54.7 | 46.4 | 14.832 |
| 200 | 14.4461 | 21.7 | 63.6 | 52.7 | 17.776 |
| 250 | 14.4947 | 21.1 | 70.0 | 56.4 | 19.785 |
| 300 | 14.5475 | 20.6 | 75.2 | 58.6 | 21.178 |
| 350 | 14.6040 | 19.9 | 79.9 | 60.0 | 22.177 |
| 400 | 14.6640 | 19.3 | 84.3 | 60.9 | 22.921 |
| 450 | 14.7277 | 18.7 | 88.9 | 61.6 | 23.500 |
| 500 | 14.7950 | 18.0 | 93.7 | 62.1 | 23.972 |

By 600 K the least free energy has left the volumes in the fit, and no value is given.

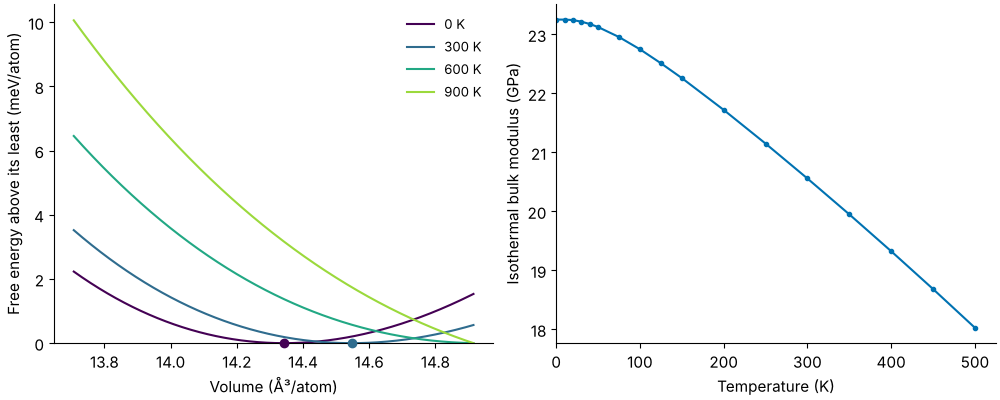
The fitted quasi-harmonic free energy of S3 against volume, each curve measured from its own lowest value, with a dot on each minimum that lies inside the range (left). The bulk modulus is the curvature at the minimum (right).

#### Error bars

The first-order calculation was repeated with a supercell of 1400 atoms, a mesh of 10×10×2 and strains of ±1.0%. Its lowest mode is 0.33 THz. At 300 K the two runs give the following.

| Run | α along a (10⁻⁶/K) | along b | along c | α volume | γ = αBV/Cv | Static B (GPa) | Cp (J/(K mol of atoms)) | Entropy (J/(K mol of atoms)) |
| --- | --- | --- | --- | --- | --- | --- | --- | --- |
| Main | 8.68 | 8.68 | 25.35 | 58.56 | 0.58 | 24.22 | 21.05 | 24.58 |
| Repeated | 8.77 | 8.77 | 25.46 | 58.55 | 0.58 | 24.18 | 21.05 | 24.58 |

The fit over volume was repeated without an outer volume.

| Fit | B (GPa) | α volume (10⁻⁶/K) |
| --- | --- | --- |
| All volumes | 20.56 | 75.20 |
| Without the smallest | 20.11 | 77.18 |
| Without the largest | 21.26 | 69.90 |

| Value | Source | Arithmetic | Change |
| --- | --- | --- | --- |
| Volume expansion, first order (10⁻⁶/K) | supercell, mesh and strain | 58.55 − 58.56 | −0.01 |
| Volume expansion, first order (10⁻⁶/K) | the two theories | 75.20 − 58.56 | 16.64 |
| Volume expansion, quasi-harmonic over volume (10⁻⁶/K) | the two theories | 58.56 − 75.20 | −16.64 |
| Volume expansion, quasi-harmonic over volume (10⁻⁶/K) | the fit's range | 69.90 − 75.20 | −5.30 |
| Grüneisen parameter, αBV/Cv | supercell, mesh and strain | 0.58 − 0.58 | 0.00 |
| Grüneisen parameter, αBV/Cv | the two theories | 16.64 × 0.0100, which is BV/Cv in 10⁶ K | 0.17 |
| Cp (J/(K mol of atoms)) | supercell, mesh and strain | 21.05 − 21.05 | 0.00 |
| Cp (J/(K mol of atoms)) | the expansion's bar | 2 × 16.64/62.96 × 0.23, which is Cp − Cv; 62.96 is the sum of the principal expansions without their signs | 0.12 |
| Vibrational entropy (J/(K mol of atoms)) | supercell, mesh and strain | 24.58 − 24.58 | 0.00 |
| Static bulk modulus (GPa) | supercell, mesh and strain | 24.18 − 24.22 | −0.04 |
| Bulk modulus, quasi-harmonic over volume (GPa) | the fit's range | 21.26 − 20.56 | 0.70 |

A value's bar is the root of the sum of the squares of its changes, and at least one in the last place that is printed.

### The polymorph's values

| At 300 K | Value | Error bar | The bar covers |
| --- | --- | --- | --- |
| Volume expansion, first order (10⁻⁶/K) | 58.6 | ±16.6 | supercell, mesh and strain; the two theories |
| Volume expansion, quasi-harmonic over volume (10⁻⁶/K) | 75.2 | ±17.5 | the two theories; the fit's range |
| Grüneisen parameter, αBV/Cv | 0.58 | ±0.17 | supercell, mesh and strain; the two theories |
| Cp (J/(K mol of atoms)) | 21.05 | ±0.12 | supercell, mesh and strain; the expansion's bar |
| Vibrational entropy (J/(K mol of atoms)) | 24.58 | ±0.01 | supercell, mesh and strain |
| Static bulk modulus (GPa) | 24.2 | ±0.1 | supercell, mesh and strain |
| Bulk modulus, quasi-harmonic over volume (GPa) | 20.6 | ±0.7 | the fit's range |
| Cp (J/(g K)) | 0.525 | ±0.003 | supercell, mesh and strain; the expansion's bar |
| Debye temperature of the hot limit, from the mean square frequency (K) | 613 | not calculated | nothing |

The linear expansion of S3 at 300 K, to first order and in 10⁻⁶/K, is:

| Run | Along a | Along b | Along c | Least principal value | Middle | Greatest |
| --- | --- | --- | --- | --- | --- | --- |
| Main | 8.7 | 8.7 | 25.3 | −2.2 | 29.7 | 31.0 |
| Repeated with other settings | 8.8 | 8.8 | 25.5 | −1.9 | 29.4 | 31.0 |

No bar covers anharmonicity beyond the quasi-harmonic level or the functional's error. For these phonons DFT's structure of S3 was relaxed afresh in the learned potential, which changed it by 2.0% in volume and up to 0.83 Å in an atom's place. The phonons are those of the result, which can differ from the search's structure too. In the learned potential S3 doesn't keep DFT's structure (P-1). Relaxed and then shaken, it falls by a further 1.1 meV per atom to a distorted one (C2/c), and its phonons are those of that structure. The potential has no spins, so magnetic order, its heat capacity and its coupling to the lattice are left out. No separate long-range electric term is added to the phonons, so the splitting of longitudinal from transverse optical modes is missing at Γ and rough near it. Values above room temperature assume that the phase survives. The electrons' heat capacity is left out.

Relaxed in the learned potential, S3 has the same structure as S1 and S4, with no atom over 0.01 Å from its counterpart. So these values are that one structure's, and can't tell those polymorphs apart.

## Thermal conductivity of the lattice of polymorph S3

The phonons here are calculated in the learned interatomic potential that was used for the structure search.

Phonons carry heat in two ways. Each mode travels as a particle until it is scattered, which gives κ = Σ c·v·v·τ/V from its heat capacity c, group velocity v and lifetime τ. Where branches lie closer together than their widths, heat also passes between them like a wave. That second part, the coherence, comes from the terms of the Green–Kubo formula that join two different branches at one wave vector, each weighted by a Lorentzian of their difference in frequency with the sum of their widths. It is negligible in simple crystals, but its share grows with temperature, and it can dominate in large or soft cells. Both need the modes' widths, and so the cubic part of the energy.

### Polymorph S3

The structure (50 atoms in the primitive cell) is at rest in the potential, and its harmonic constants come from a supercell of 3300 atoms.

#### How anharmonic it is

Six supercells were drawn at each temperature from the harmonic phonons' own distribution of displacements, with zero-point motion and without modes under 0.3 THz. The measure is the rms of the force that the harmonic constants miss, over the rms of the whole force. The test's supercell is smaller than the phonons', and has harmonic constants of its own. Perturbation theory is taken here to be rough where that passes 0.4.

| T (K) | All atoms | O | F | Fe | Pd |
| --- | --- | --- | --- | --- | --- |
| 100 | 0.205 | 0.183 | 0.205 | 0.229 | 0.170 |
| 300 | 0.263 | 0.236 | 0.270 | 0.295 | 0.200 |
| 600 | 0.358 | 0.315 | 0.380 | 0.386 | 0.274 |

#### Third-order force constants

Each atom of the primitive cell was moved by ±0.03 Å along each axis, together with each atom within 5.29 Å of it, in a supercell of 350 atoms. That took 75,240 supercells. From the force F on a third atom, Φ = −[F(+,+) − F(+,−) − F(−,+) + F(−,−)]/(4h²), where h is the step. The constants were kept for the 41,102 ordered sets of three atoms, the first in the primitive cell, that all lie within that range of one another. They should not depend on the order of the three, and averaging over the orders changed them by 0.33%. They should also sum to zero over any one atom, since moving the whole crystal costs nothing. The cut-off breaks that rule slightly, and restoring it changed them by 2.11%.

#### Widths

A mode decays into two others, or merges with one, at a rate given by the golden rule, and its width is that rate over 2π. The sum runs over a mesh of 56 wave vectors, of which 20 are distinct, with tetrahedra for the conservation of energy. Natural isotopes add a width that doesn't depend on temperature. Widths here are full widths in THz, and a lifetime is τ = 1/(2π × width). These are the optical modes at Γ. The rule fails for a mode that is wider than its frequency, and overstates the isotopes' width in a flat branch. No separate long-range electric term is added to the phonons, so the splitting of longitudinal from transverse optical modes is missing at Γ and rough near it.

| Mode | THz | Width at 100 K | 300 K | 600 K | From isotopes | Lifetime at 300 K (ps) |
| --- | --- | --- | --- | --- | --- | --- |
| 4 | 0.74 | 0.0050 | 0.0197 | 0.0406 | 0.0000 | 8.10 |
| 5 | 0.76 | 0.0022 | 0.0087 | 0.0182 | 0.0000 | 18.2 |
| 6 | 0.77 | 0.0024 | 0.0097 | 0.0203 | 0.0000 | 16.4 |
| 7 | 0.87 | 0.0051 | 0.0206 | 0.0429 | 0.0000 | 7.73 |
| 8 | 1.05 | 0.0053 | 0.0216 | 0.0451 | 0.0000 | 7.37 |
| 9 | 1.31 | 0.0027 | 0.0155 | 0.0348 | 0.0000 | 10.3 |
| 10 | 1.49 | 0.0040 | 0.0192 | 0.0413 | 0.0000 | 8.26 |
| 11 | 1.74 | 0.0058 | 0.0261 | 0.0553 | 0.0000 | 6.09 |
| 12 | 1.96 | 0.0177 | 0.0701 | 0.1449 | 0.0001 | 2.27 |
| 13 | 1.99 | 0.0240 | 0.0969 | 0.2013 | 0.0000 | 1.64 |
| 14 | 2.03 | 0.0100 | 0.0442 | 0.0933 | 0.0001 | 3.59 |
| 15 | 2.08 | 0.0156 | 0.0654 | 0.1366 | 0.0000 | 2.43 |
| 16 | 2.18 | 0.0250 | 0.1022 | 0.2134 | 0.0000 | 1.56 |
| 17 | 2.50 | 0.0218 | 0.0906 | 0.1890 | 0.0001 | 1.75 |
| 18 | 2.50 | 0.0330 | 0.1339 | 0.2808 | 0.0000 | 1.19 |
| 19 | 2.67 | 0.0282 | 0.1173 | 0.2479 | 0.0000 | 1.36 |
| 20 | 2.70 | 0.0226 | 0.0953 | 0.1989 | 0.0000 | 1.67 |
| 21 | 2.92 | 0.0240 | 0.1008 | 0.2134 | 0.0000 | 1.58 |
| 22 | 2.94 | 0.0280 | 0.1170 | 0.2472 | 0.0000 | 1.36 |
| 23 | 3.00 | 0.0204 | 0.0912 | 0.1945 | 0.0001 | 1.74 |
| 24 | 3.07 | 0.0230 | 0.0990 | 0.2086 | 0.0001 | 1.61 |
| 25 | 3.30 | 0.0358 | 0.1353 | 0.2808 | 0.0002 | 1.18 |
| 26 | 3.31 | 0.0469 | 0.1618 | 0.3322 | 0.0001 | 0.983 |
| 27 | 3.37 | 0.0077 | 0.0298 | 0.0619 | 0.0029 | 4.86 |
| 28 | 3.38 | 0.0143 | 0.0576 | 0.1208 | 0.0027 | 2.64 |
| 29 | 3.50 | 0.0153 | 0.0593 | 0.1229 | 0.0029 | 2.56 |
| 30 | 3.59 | 0.0118 | 0.0472 | 0.0981 | 0.0035 | 3.14 |
| 31 | 3.61 | 0.0241 | 0.0909 | 0.1880 | 0.0030 | 1.69 |
| 32 | 3.64 | 0.0120 | 0.0430 | 0.0881 | 0.0024 | 3.51 |
| 33 | 3.64 | 0.0128 | 0.0462 | 0.0945 | 0.0019 | 3.31 |
| 34 | 3.65 | 0.0228 | 0.0957 | 0.2010 | 0.0007 | 1.65 |
| 35 | 3.79 | 0.0645 | 0.2129 | 0.4332 | 0.0007 | 0.745 |
| 36 | 3.99 | 0.0155 | 0.0663 | 0.1431 | 0.0026 | 2.31 |
| 37 | 4.11 | 0.0146 | 0.0617 | 0.1329 | 0.0006 | 2.55 |
| 38 | 4.15 | 0.0236 | 0.0975 | 0.2047 | 0.0001 | 1.63 |
| 39 | 4.27 | 0.0310 | 0.1199 | 0.2501 | 0.0003 | 1.32 |
| 40 | 4.47 | 0.0180 | 0.0654 | 0.1347 | 0.0025 | 2.35 |
| 41 | 4.58 | 0.0283 | 0.1004 | 0.2069 | 0.0016 | 1.56 |
| 42 | 4.64 | 0.0411 | 0.1534 | 0.3199 | 0.0001 | 1.04 |
| 43 | 4.82 | 0.0335 | 0.1285 | 0.2680 | 0.0001 | 1.24 |
| 44 | 4.92 | 0.0318 | 0.1198 | 0.2505 | 0.0010 | 1.32 |
| 45 | 5.04 | 0.0367 | 0.1388 | 0.2883 | 0.0002 | 1.15 |
| 46 | 5.10 | 0.0852 | 0.2738 | 0.5611 | 0.0002 | 0.581 |
| 47 | 5.11 | 0.1140 | 0.3440 | 0.6952 | 0.0007 | 0.462 |
| 48 | 5.12 | 0.1027 | 0.3136 | 0.6353 | 0.0001 | 0.507 |
| 49 | 5.14 | 0.0291 | 0.1148 | 0.2399 | 0.0000 | 1.39 |
| 50 | 5.17 | 0.0273 | 0.0959 | 0.1992 | 0.0027 | 1.61 |
| 51 | 5.20 | 0.0378 | 0.1315 | 0.2709 | 0.0014 | 1.20 |
| 52 | 5.49 | 0.0344 | 0.1369 | 0.2961 | 0.0002 | 1.16 |
| 53 | 5.56 | 0.0562 | 0.1936 | 0.4027 | 0.0003 | 0.821 |
| 54 | 5.71 | 0.0391 | 0.1273 | 0.2609 | 0.0002 | 1.25 |
| 55 | 5.75 | 0.0415 | 0.1518 | 0.3172 | 0.0005 | 1.05 |
| 56 | 5.81 | 0.0314 | 0.1090 | 0.2244 | 0.0001 | 1.46 |
| 57 | 5.90 | 0.0294 | 0.1129 | 0.2360 | 0.0003 | 1.41 |
| 58 | 5.94 | 0.0682 | 0.2096 | 0.4247 | 0.0002 | 0.758 |
| 59 | 6.00 | 0.0347 | 0.1317 | 0.2790 | 0.0008 | 1.20 |
| 60 | 6.24 | 0.0510 | 0.1792 | 0.3712 | 0.0004 | 0.886 |
| 61 | 6.27 | 0.0428 | 0.1640 | 0.3465 | 0.0003 | 0.969 |
| 62 | 6.29 | 0.0315 | 0.1323 | 0.2854 | 0.0007 | 1.20 |
| 63 | 6.30 | 0.0477 | 0.1595 | 0.3290 | 0.0008 | 0.992 |
| 64 | 6.38 | 0.0443 | 0.1713 | 0.3641 | 0.0002 | 0.928 |
| 65 | 6.47 | 0.0309 | 0.1267 | 0.2700 | 0.0003 | 1.25 |
| 66 | 6.54 | 0.0429 | 0.1469 | 0.3028 | 0.0006 | 1.08 |
| 67 | 6.67 | 0.0407 | 0.1592 | 0.3369 | 0.0006 | 0.996 |
| 68 | 6.75 | 0.0498 | 0.1677 | 0.3463 | 0.0003 | 0.947 |
| 69 | 6.86 | 0.0447 | 0.1665 | 0.3492 | 0.0001 | 0.955 |
| 70 | 6.89 | 0.0435 | 0.1690 | 0.3567 | 0.0004 | 0.940 |
| 71 | 6.96 | 0.0553 | 0.2020 | 0.4227 | 0.0001 | 0.788 |
| 72 | 7.00 | 0.0507 | 0.1729 | 0.3582 | 0.0005 | 0.918 |
| 73 | 7.15 | 0.0536 | 0.1830 | 0.3812 | 0.0003 | 0.868 |
| 74 | 7.18 | 0.0537 | 0.1762 | 0.3647 | 0.0003 | 0.901 |
| 75 | 7.33 | 0.0556 | 0.1632 | 0.3289 | 0.0040 | 0.951 |
| 76 | 7.46 | 0.0423 | 0.1222 | 0.2454 | 0.0033 | 1.27 |
| 77 | 7.47 | 0.0456 | 0.1305 | 0.2619 | 0.0031 | 1.19 |
| 78 | 7.60 | 0.0754 | 0.2333 | 0.4757 | 0.0003 | 0.681 |
| 79 | 7.69 | 0.0684 | 0.1872 | 0.3741 | 0.0036 | 0.834 |
| 80 | 7.75 | 0.0505 | 0.1633 | 0.3350 | 0.0000 | 0.975 |
| 81 | 7.77 | 0.0490 | 0.1561 | 0.3196 | 0.0000 | 1.02 |
| 82 | 7.90 | 0.0666 | 0.1863 | 0.3733 | 0.0015 | 0.847 |
| 83 | 8.11 | 0.0886 | 0.2668 | 0.5430 | 0.0025 | 0.591 |
| 84 | 8.26 | 0.0839 | 0.2719 | 0.5607 | 0.0001 | 0.585 |
| 85 | 8.43 | 0.0967 | 0.2834 | 0.5757 | 0.0014 | 0.559 |
| 86 | 8.55 | 0.0900 | 0.2648 | 0.5365 | 0.0023 | 0.596 |
| 87 | 8.56 | 0.1012 | 0.3327 | 0.6928 | 0.0004 | 0.478 |
| 88 | 8.58 | 0.0612 | 0.1877 | 0.3839 | 0.0001 | 0.848 |
| 89 | 8.61 | 0.0653 | 0.1996 | 0.4079 | 0.0002 | 0.797 |
| 90 | 8.66 | 0.0964 | 0.2874 | 0.5853 | 0.0001 | 0.554 |
| 91 | 8.67 | 0.1225 | 0.3991 | 0.8296 | 0.0006 | 0.398 |
| 92 | 8.83 | 0.0849 | 0.2569 | 0.5250 | 0.0007 | 0.618 |
| 93 | 8.97 | 0.1166 | 0.3513 | 0.7172 | 0.0004 | 0.452 |
| 94 | 9.01 | 0.1169 | 0.3604 | 0.7409 | 0.0003 | 0.441 |
| 95 | 9.32 | 0.1411 | 0.3882 | 0.7789 | 0.0003 | 0.410 |
| 96 | 9.36 | 0.1034 | 0.3040 | 0.6194 | 0.0004 | 0.523 |
| 97 | 9.44 | 0.1311 | 0.3883 | 0.7933 | 0.0004 | 0.409 |
| 98 | 9.59 | 0.1175 | 0.3497 | 0.7144 | 0.0006 | 0.454 |
| 99 | 9.76 | 0.1217 | 0.3407 | 0.6868 | 0.0002 | 0.467 |
| 100 | 10.17 | 0.1349 | 0.3713 | 0.7507 | 0.0023 | 0.426 |
| 101 | 10.31 | 0.1525 | 0.4201 | 0.8502 | 0.0019 | 0.377 |
| 102 | 10.35 | 0.1386 | 0.3710 | 0.7407 | 0.0014 | 0.427 |
| 103 | 10.40 | 0.1693 | 0.4434 | 0.8843 | 0.0015 | 0.358 |
| 104 | 10.47 | 0.1553 | 0.4210 | 0.8435 | 0.0015 | 0.377 |
| 105 | 10.54 | 0.1368 | 0.3651 | 0.7304 | 0.0015 | 0.434 |
| 106 | 10.94 | 0.1612 | 0.4035 | 0.7969 | 0.0010 | 0.393 |
| 107 | 11.05 | 0.1221 | 0.3158 | 0.6290 | 0.0009 | 0.503 |
| 108 | 11.07 | 0.1385 | 0.3852 | 0.7753 | 0.0013 | 0.412 |
| 109 | 11.08 | 0.1255 | 0.3379 | 0.6769 | 0.0015 | 0.469 |
| 110 | 11.27 | 0.1320 | 0.3346 | 0.6626 | 0.0028 | 0.472 |
| 111 | 12.86 | 0.1239 | 0.3570 | 0.7268 | 0.0001 | 0.446 |
| 112 | 12.93 | 0.1221 | 0.3440 | 0.6972 | 0.0001 | 0.463 |
| 113 | 13.18 | 0.1403 | 0.4214 | 0.8655 | 0.0001 | 0.378 |
| 114 | 13.25 | 0.1353 | 0.4072 | 0.8380 | 0.0001 | 0.391 |
| 115 | 13.39 | 0.0307 | 0.0913 | 0.1869 | 0.0001 | 1.74 |
| 116 | 13.39 | 0.0324 | 0.0941 | 0.1919 | 0.0001 | 1.69 |
| 117 | 13.45 | 0.0815 | 0.2775 | 0.5852 | 0.0005 | 0.572 |
| 118 | 13.49 | 0.0901 | 0.2883 | 0.6027 | 0.0014 | 0.549 |
| 119 | 13.76 | 0.1525 | 0.4066 | 0.8173 | 0.0005 | 0.391 |
| 120 | 13.78 | 0.1595 | 0.4292 | 0.8652 | 0.0004 | 0.370 |
| 121 | 13.95 | 0.1562 | 0.4005 | 0.7991 | 0.0003 | 0.397 |
| 122 | 14.01 | 0.1366 | 0.3421 | 0.6793 | 0.0006 | 0.464 |
| 123 | 14.49 | 0.1385 | 0.3147 | 0.6118 | 0.0006 | 0.505 |
| 124 | 14.60 | 0.1541 | 0.3470 | 0.6736 | 0.0003 | 0.458 |
| 125 | 14.63 | 0.1526 | 0.3711 | 0.7320 | 0.0012 | 0.427 |
| 126 | 14.84 | 0.1373 | 0.3192 | 0.6240 | 0.0023 | 0.495 |
| 127 | 14.91 | 0.1764 | 0.4098 | 0.8004 | 0.0011 | 0.387 |
| 128 | 15.05 | 0.0336 | 0.0858 | 0.1706 | 0.0042 | 1.77 |
| 129 | 15.08 | 0.0362 | 0.0941 | 0.1874 | 0.0107 | 1.52 |
| 130 | 15.21 | 0.1457 | 0.3253 | 0.6293 | 0.0006 | 0.488 |
| 131 | 15.26 | 0.0797 | 0.1705 | 0.3271 | 0.0023 | 0.921 |
| 132 | 15.34 | 0.0723 | 0.1684 | 0.3288 | 0.0015 | 0.937 |
| 133 | 15.68 | 0.1262 | 0.2724 | 0.5233 | 0.0012 | 0.582 |
| 134 | 15.69 | 0.1074 | 0.2405 | 0.4660 | 0.0010 | 0.659 |
| 135 | 15.77 | 0.1276 | 0.2978 | 0.5824 | 0.0004 | 0.534 |
| 136 | 15.79 | 0.1854 | 0.4054 | 0.7819 | 0.0006 | 0.392 |
| 137 | 15.84 | 0.1304 | 0.3180 | 0.6269 | 0.0005 | 0.500 |
| 138 | 15.88 | 0.1010 | 0.2504 | 0.4947 | 0.0002 | 0.635 |
| 139 | 15.98 | 0.1725 | 0.3839 | 0.7412 | 0.0010 | 0.414 |
| 140 | 16.03 | 0.1617 | 0.3586 | 0.6915 | 0.0009 | 0.443 |
| 141 | 17.64 | 0.3001 | 0.6153 | 1.1597 | 0.0000 | 0.259 |
| 142 | 17.77 | 0.3017 | 0.5832 | 1.0851 | 0.0003 | 0.273 |
| 143 | 18.67 | 0.4514 | 0.8269 | 1.5181 | 0.0012 | 0.192 |
| 144 | 18.78 | 0.5016 | 0.9127 | 1.6727 | 0.0000 | 0.174 |
| 145 | 18.92 | 0.2826 | 0.5190 | 0.9526 | 0.0003 | 0.307 |
| 146 | 19.05 | 0.3066 | 0.5474 | 0.9992 | 0.0000 | 0.291 |
| 147 | 19.05 | 0.3360 | 0.6051 | 1.1054 | 0.0000 | 0.263 |
| 148 | 19.11 | 0.3317 | 0.5951 | 1.0864 | 0.0054 | 0.265 |
| 149 | 19.93 | 0.2059 | 0.3565 | 0.6449 | 0.0011 | 0.445 |
| 150 | 19.94 | 0.2393 | 0.4075 | 0.7345 | 0.0000 | 0.391 |

Over the whole mesh at 300 K, with the branches numbered by frequency and the means weighted by heat capacity:

| Branch | Mean THz | Heat capacity (kJ/(m³ K)) | Mean speed (km/s) | Mean width (THz) | Particle conductivity (mW/(m K)) |
| --- | --- | --- | --- | --- | --- |
| 1 | 1.37 | 19.0 | 1.229 | 0.0300 | 179.6 |
| 2 | 1.45 | 19.0 | 1.241 | 0.0316 | 111.9 |
| 3 | 1.62 | 19.0 | 1.337 | 0.0318 | 96.6 |
| 4 | 1.68 | 19.3 | 1.449 | 0.0282 | 120.7 |
| 5 | 1.79 | 19.3 | 1.148 | 0.0360 | 59.3 |
| 6 | 1.88 | 19.3 | 1.118 | 0.0348 | 67.1 |
| 7 | 1.98 | 19.3 | 1.298 | 0.0440 | 95.6 |
| 8 | 2.08 | 19.3 | 1.171 | 0.0435 | 42.7 |
| 9 | 2.20 | 19.2 | 1.011 | 0.0541 | 37.3 |
| 10 | 2.28 | 19.2 | 1.107 | 0.0536 | 30.3 |
| 11 | 2.41 | 19.2 | 1.058 | 0.0537 | 29.1 |
| 12 | 2.50 | 19.2 | 0.995 | 0.0561 | 25.2 |
| 13 | 2.60 | 19.2 | 0.841 | 0.0640 | 15.3 |
| 14 | 2.68 | 19.1 | 0.857 | 0.0642 | 16.5 |
| 15 | 2.76 | 19.1 | 1.038 | 0.0717 | 21.2 |
| 16 | 2.83 | 19.1 | 0.794 | 0.0759 | 11.4 |
| 17 | 2.94 | 19.1 | 0.761 | 0.0754 | 10.6 |
| 18 | 3.00 | 19.1 | 0.664 | 0.0750 | 7.8 |
| 19 | 3.07 | 19.1 | 0.733 | 0.0714 | 11.1 |
| 20 | 3.13 | 19.0 | 0.746 | 0.0828 | 8.3 |
| 21 | 3.23 | 19.0 | 0.606 | 0.0784 | 6.4 |
| 22 | 3.29 | 19.0 | 0.664 | 0.0771 | 7.3 |
| 23 | 3.36 | 19.0 | 0.557 | 0.0689 | 5.5 |
| 24 | 3.42 | 19.0 | 0.554 | 0.0765 | 5.2 |
| 25 | 3.48 | 18.9 | 0.482 | 0.0767 | 4.3 |
| 26 | 3.55 | 18.9 | 0.497 | 0.0664 | 6.5 |
| 27 | 3.62 | 18.9 | 0.386 | 0.0726 | 2.8 |
| 28 | 3.67 | 18.9 | 0.598 | 0.0786 | 6.2 |
| 29 | 3.73 | 18.9 | 0.605 | 0.0729 | 6.6 |
| 30 | 3.79 | 18.9 | 0.562 | 0.0830 | 5.2 |
| 31 | 3.84 | 18.8 | 0.557 | 0.0954 | 3.8 |
| 32 | 3.91 | 18.8 | 0.732 | 0.0862 | 8.1 |
| 33 | 3.98 | 18.8 | 0.834 | 0.0909 | 9.5 |
| 34 | 4.04 | 18.8 | 0.687 | 0.0937 | 7.3 |
| 35 | 4.11 | 18.8 | 0.756 | 0.1026 | 7.3 |
| 36 | 4.19 | 18.7 | 0.623 | 0.0958 | 5.0 |
| 37 | 4.28 | 18.7 | 0.581 | 0.1014 | 4.0 |
| 38 | 4.37 | 18.7 | 0.587 | 0.1102 | 3.6 |
| 39 | 4.46 | 18.6 | 0.479 | 0.1056 | 2.9 |
| 40 | 4.54 | 18.6 | 0.757 | 0.0949 | 7.5 |
| 41 | 4.63 | 18.6 | 0.427 | 0.1107 | 2.2 |
| 42 | 4.71 | 18.5 | 0.505 | 0.1196 | 3.2 |
| 43 | 4.79 | 18.5 | 0.630 | 0.1217 | 4.9 |
| 44 | 4.88 | 18.5 | 0.478 | 0.1391 | 2.4 |
| 45 | 4.95 | 18.5 | 0.448 | 0.1378 | 2.0 |
| 46 | 4.99 | 18.4 | 0.525 | 0.1367 | 3.1 |
| 47 | 5.07 | 18.4 | 0.594 | 0.1388 | 3.3 |
| 48 | 5.14 | 18.4 | 0.591 | 0.1412 | 4.3 |
| 49 | 5.21 | 18.4 | 0.410 | 0.1504 | 1.6 |
| 50 | 5.28 | 18.3 | 0.497 | 0.1559 | 2.6 |
| 51 | 5.37 | 18.3 | 0.644 | 0.1485 | 3.6 |
| 52 | 5.46 | 18.3 | 0.470 | 0.1443 | 1.9 |
| 53 | 5.53 | 18.2 | 0.465 | 0.1452 | 2.1 |
| 54 | 5.60 | 18.2 | 0.452 | 0.1402 | 2.2 |
| 55 | 5.65 | 18.2 | 0.512 | 0.1365 | 2.2 |
| 56 | 5.72 | 18.1 | 0.452 | 0.1416 | 1.8 |
| 57 | 5.79 | 18.1 | 0.501 | 0.1455 | 2.2 |
| 58 | 5.86 | 18.1 | 0.457 | 0.1449 | 2.1 |
| 59 | 5.91 | 18.1 | 0.461 | 0.1403 | 2.2 |
| 60 | 5.99 | 18.0 | 0.463 | 0.1532 | 1.6 |
| 61 | 6.06 | 18.0 | 0.481 | 0.1455 | 1.8 |
| 62 | 6.11 | 18.0 | 0.490 | 0.1508 | 1.9 |
| 63 | 6.17 | 17.9 | 0.591 | 0.1549 | 2.6 |
| 64 | 6.23 | 17.9 | 0.439 | 0.1501 | 1.5 |
| 65 | 6.31 | 17.9 | 0.520 | 0.1563 | 2.0 |
| 66 | 6.39 | 17.8 | 0.616 | 0.1571 | 3.0 |
| 67 | 6.46 | 17.8 | 0.543 | 0.1579 | 2.1 |
| 68 | 6.51 | 17.8 | 0.631 | 0.1643 | 2.9 |
| 69 | 6.56 | 17.7 | 0.520 | 0.1612 | 2.2 |
| 70 | 6.61 | 17.7 | 0.593 | 0.1639 | 2.6 |
| 71 | 6.67 | 17.7 | 0.485 | 0.1651 | 2.0 |
| 72 | 6.73 | 17.7 | 0.563 | 0.1718 | 2.4 |
| 73 | 6.83 | 17.6 | 0.579 | 0.1679 | 2.3 |
| 74 | 6.87 | 17.6 | 0.631 | 0.1719 | 2.9 |
| 75 | 6.96 | 17.5 | 0.729 | 0.1671 | 4.0 |
| 76 | 7.03 | 17.5 | 0.751 | 0.1646 | 3.9 |
| 77 | 7.10 | 17.5 | 0.707 | 0.1643 | 3.5 |
| 78 | 7.17 | 17.4 | 0.782 | 0.1697 | 4.0 |
| 79 | 7.27 | 17.4 | 0.863 | 0.1826 | 5.0 |
| 80 | 7.33 | 17.4 | 0.650 | 0.1821 | 2.7 |
| 81 | 7.41 | 17.3 | 0.765 | 0.1962 | 3.2 |
| 82 | 7.49 | 17.3 | 0.724 | 0.2115 | 2.7 |
| 83 | 7.59 | 17.2 | 0.738 | 0.2172 | 3.1 |
| 84 | 7.68 | 17.2 | 0.965 | 0.2305 | 4.6 |
| 85 | 7.79 | 17.1 | 0.918 | 0.2249 | 4.0 |
| 86 | 7.96 | 17.0 | 0.790 | 0.2455 | 3.2 |
| 87 | 8.07 | 16.9 | 0.844 | 0.2534 | 2.9 |
| 88 | 8.20 | 16.9 | 0.821 | 0.2460 | 3.1 |
| 89 | 8.38 | 16.8 | 0.595 | 0.2525 | 1.6 |
| 90 | 8.46 | 16.7 | 0.688 | 0.2726 | 2.2 |
| 91 | 8.54 | 16.7 | 0.597 | 0.2785 | 1.6 |
| 92 | 8.66 | 16.6 | 0.417 | 0.2953 | 0.7 |
| 93 | 8.81 | 16.5 | 0.740 | 0.3379 | 1.8 |
| 94 | 8.96 | 16.4 | 0.640 | 0.3346 | 1.6 |
| 95 | 9.15 | 16.3 | 0.897 | 0.3305 | 3.2 |
| 96 | 9.49 | 16.1 | 1.112 | 0.3588 | 4.5 |
| 97 | 9.83 | 15.9 | 0.837 | 0.3641 | 2.3 |
| 98 | 9.97 | 15.8 | 0.685 | 0.3743 | 1.5 |
| 99 | 10.17 | 15.7 | 0.701 | 0.3548 | 1.9 |
| 100 | 10.33 | 15.6 | 0.843 | 0.3722 | 2.8 |
| 101 | 10.46 | 15.5 | 1.264 | 0.3775 | 5.4 |
| 102 | 10.64 | 15.4 | 1.336 | 0.3685 | 6.1 |
| 103 | 10.87 | 15.2 | 1.573 | 0.3827 | 7.3 |
| 104 | 11.10 | 15.0 | 0.845 | 0.3900 | 1.8 |
| 105 | 11.21 | 15.0 | 1.268 | 0.3848 | 5.0 |
| 106 | 11.36 | 14.9 | 0.920 | 0.3810 | 2.5 |
| 107 | 11.50 | 14.8 | 0.911 | 0.4040 | 2.0 |
| 108 | 11.58 | 14.7 | 0.743 | 0.3974 | 1.3 |
| 109 | 11.86 | 14.5 | 1.358 | 0.4070 | 4.5 |
| 110 | 11.95 | 14.5 | 1.056 | 0.3924 | 2.5 |
| 111 | 12.86 | 13.8 | 0.189 | 0.3310 | 0.1 |
| 112 | 12.89 | 13.8 | 0.244 | 0.3260 | 0.2 |
| 113 | 13.32 | 13.5 | 0.438 | 0.3921 | 0.5 |
| 114 | 13.47 | 13.4 | 0.364 | 0.4020 | 0.3 |
| 115 | 13.72 | 13.2 | 0.589 | 0.2458 | 1.5 |
| 116 | 13.76 | 13.2 | 0.575 | 0.1906 | 1.9 |
| 117 | 13.81 | 13.1 | 0.557 | 0.2606 | 1.6 |
| 118 | 13.88 | 13.1 | 0.569 | 0.2730 | 1.1 |
| 119 | 13.95 | 13.0 | 0.548 | 0.2795 | 1.2 |
| 120 | 14.03 | 13.0 | 0.644 | 0.2760 | 1.6 |
| 121 | 14.22 | 12.8 | 0.559 | 0.3340 | 0.9 |
| 122 | 14.31 | 12.8 | 0.594 | 0.3465 | 0.9 |
| 123 | 14.49 | 12.7 | 0.562 | 0.3321 | 0.8 |
| 124 | 14.59 | 12.6 | 0.401 | 0.3571 | 0.4 |
| 125 | 14.71 | 12.5 | 0.483 | 0.2189 | 0.9 |
| 126 | 14.78 | 12.4 | 0.426 | 0.1814 | 0.9 |
| 127 | 14.86 | 12.4 | 0.386 | 0.2109 | 0.7 |
| 128 | 14.96 | 12.3 | 0.449 | 0.1853 | 0.9 |
| 129 | 15.08 | 12.2 | 0.469 | 0.2560 | 0.8 |
| 130 | 15.16 | 12.2 | 0.367 | 0.2466 | 0.5 |
| 131 | 15.25 | 12.1 | 0.412 | 0.3136 | 0.4 |
| 132 | 15.36 | 12.0 | 0.391 | 0.3169 | 0.4 |
| 133 | 15.49 | 11.9 | 0.323 | 0.3111 | 0.3 |
| 134 | 15.52 | 11.9 | 0.313 | 0.3003 | 0.3 |
| 135 | 15.62 | 11.8 | 0.243 | 0.3400 | 0.1 |
| 136 | 15.66 | 11.8 | 0.271 | 0.3377 | 0.2 |
| 137 | 15.78 | 11.7 | 0.260 | 0.3546 | 0.2 |
| 138 | 15.89 | 11.6 | 0.204 | 0.3732 | 0.1 |
| 139 | 15.97 | 11.6 | 0.157 | 0.3709 | 0.1 |
| 140 | 16.03 | 11.6 | 0.120 | 0.3661 | 0.0 |
| 141 | 17.84 | 10.3 | 0.393 | 0.7060 | 0.2 |
| 142 | 17.99 | 10.2 | 0.388 | 0.7258 | 0.2 |
| 143 | 18.49 | 9.8 | 0.529 | 0.6943 | 0.3 |
| 144 | 18.55 | 9.8 | 0.620 | 0.7685 | 0.4 |
| 145 | 18.77 | 9.6 | 0.446 | 0.6944 | 0.2 |
| 146 | 18.82 | 9.6 | 0.523 | 0.7337 | 0.2 |
| 147 | 19.17 | 9.4 | 0.242 | 0.4839 | 0.1 |
| 148 | 19.19 | 9.4 | 0.203 | 0.5203 | 0.1 |
| 149 | 19.66 | 9.0 | 0.462 | 0.4137 | 0.3 |
| 150 | 19.66 | 9.0 | 0.456 | 0.4165 | 0.3 |

The heat capacity comes to 2.43 MJ/(m³ K), and the last column to 1.33 W/(m K). The mean mode moves at 0.67 km/s and has a width of 0.20 THz, against a mean spacing between branches of 19.93/150 = 0.13 THz. Weighted by the particle conductivity, the median speed is 1.67 km/s, the median lifetime 4.8 ps and the median mean free path 7.6 nm.

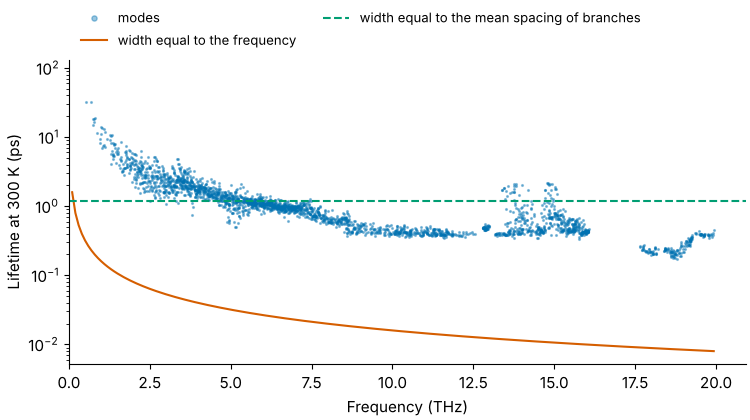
The lifetimes at 300 K of 2,500 modes of S3, picked at random from the mesh's distinct wave vectors. Modes below the dashed line overlap their neighbours, as do some above it where branches crowd. Below the solid line a mode would hardly oscillate, and none of those drawn lies there.

#### The conductivity

Conductivities are in W/(m K). x, y and z are the Cartesian axes in which the conventional cell's unit vectors are a = (1.000, 0.005, 0.005), b = (0.457, 0.889, 0.005), c = (0.092, 0.056, 0.994).

| T (K) | xx | yy | zz | yz | xz | xy | Mean as particles | Mean between branches | Mean in total | Width ÷ frequency, capped at 100%, mean by heat capacity |
| --- | --- | --- | --- | --- | --- | --- | --- | --- | --- | --- |
| 50 | 19.961 | 17.331 | 2.048 | 0.103 | 0.155 | 2.592 | 13.047 | 0.066 | 13.114 | 0.2% |
| 100 | 7.100 | 6.293 | 1.140 | −0.005 | −0.013 | 0.795 | 4.567 | 0.278 | 4.844 | 0.7% |
| 150 | 4.615 | 4.116 | 1.019 | −0.051 | −0.086 | 0.491 | 2.799 | 0.451 | 3.250 | 1.2% |
| 200 | 3.604 | 3.222 | 0.993 | −0.073 | −0.121 | 0.377 | 2.039 | 0.568 | 2.606 | 1.6% |
| 300 | 2.696 | 2.419 | 0.976 | −0.088 | −0.144 | 0.274 | 1.332 | 0.699 | 2.030 | 2.6% |
| 400 | 2.262 | 2.038 | 0.963 | −0.089 | −0.146 | 0.221 | 0.992 | 0.762 | 1.755 | 3.4% |
| 500 | 2.002 | 1.812 | 0.952 | −0.086 | −0.141 | 0.187 | 0.792 | 0.797 | 1.589 | 4.3% |
| 600 | 1.827 | 1.661 | 0.941 | −0.082 | −0.135 | 0.164 | 0.659 | 0.817 | 1.476 | 5.2% |
| 750 | 1.647 | 1.507 | 0.928 | −0.077 | −0.125 | 0.138 | 0.526 | 0.834 | 1.360 | 6.5% |
| 900 | 1.523 | 1.401 | 0.916 | −0.071 | −0.117 | 0.120 | 0.438 | 0.842 | 1.280 | 7.8% |

At 300 K the principal values are 0.961, 2.25 and 2.88, and the terms between branches give 34% of the mean. From 300 to 600 K the mean goes as T to the power −0.46, where particles with a classical heat capacity would give −1. The value at 50 K hangs on few modes, and is the least sure.

With the heat capacity C, the mean conductivity gives the diffusivity κ/C, which sets how fast a change of temperature spreads, and the effusivity √(κC), which sets how much heat a surface takes up.

| T (K) | κ (W/(m K)) | C (MJ/(m³ K)) | Diffusivity (mm²/s) | Effusivity (W √s/(m² K)) |
| --- | --- | --- | --- | --- |
| 100 | 4.84 | 1.22 | 3.98 | 2430 |
| 300 | 2.03 | 2.43 | 0.835 | 2220 |
| 600 | 1.48 | 2.77 | 0.533 | 2020 |

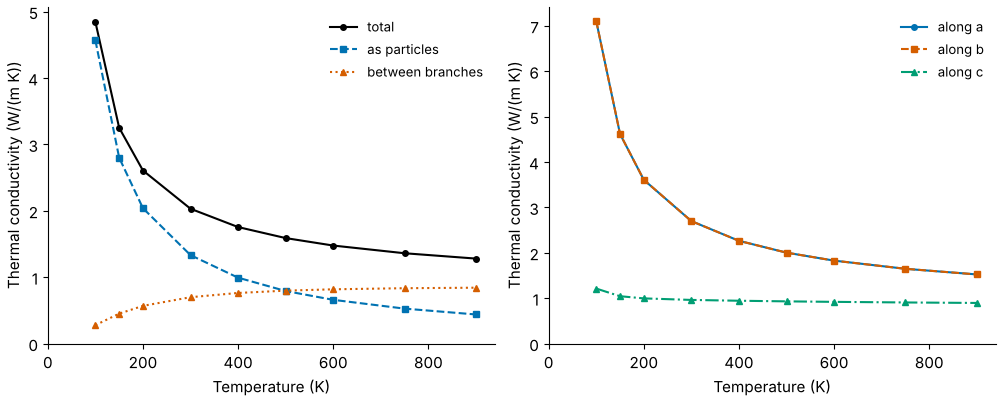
The lattice's thermal conductivity of S3, from the first run (on a mesh, with Lorentzian lines), as the mean over directions with its two parts (left), and in total along the conventional cell's axes (right).

#### Which phonons carry it

| Frequency (THz) | Particle conductivity at 300 K (mW/(m K)) |
| --- | --- |
| 0.00 to 1.00 | 229.0 |
| 1.00 to 1.99 | 526.1 |
| 1.99 to 2.99 | 217.7 |
| 2.99 to 3.99 | 95.1 |
| 3.99 to 4.98 | 61.2 |
| 4.98 to 5.98 | 34.0 |
| 5.98 to 6.98 | 38.0 |
| 6.98 to 7.98 | 36.1 |
| 7.98 to 8.97 | 18.0 |
| 8.97 to 9.97 | 10.5 |
| 9.97 to 10.97 | 23.7 |
| 10.97 to 11.96 | 18.8 |
| 11.96 to 12.96 | 2.3 |
| 12.96 to 13.96 | 7.2 |
| 13.96 to 14.95 | 8.2 |
| 14.95 to 15.95 | 3.9 |
| 15.95 to 16.95 | 0.1 |
| 16.95 to 17.94 | 0.2 |
| 17.94 to 18.94 | 1.2 |
| 18.94 to 19.94 | 0.7 |

| Mean free path up to (nm) | Share of the particle conductivity |
| --- | --- |
| 0.24 | 0.5% |
| 0.48 | 2.8% |
| 0.96 | 11.6% |
| 1.9 | 23.5% |
| 3.9 | 34.7% |
| 7.7 | 50.8% |
| 15 | 66.5% |
| 31 | 84.1% |
| 62 | 93.9% |

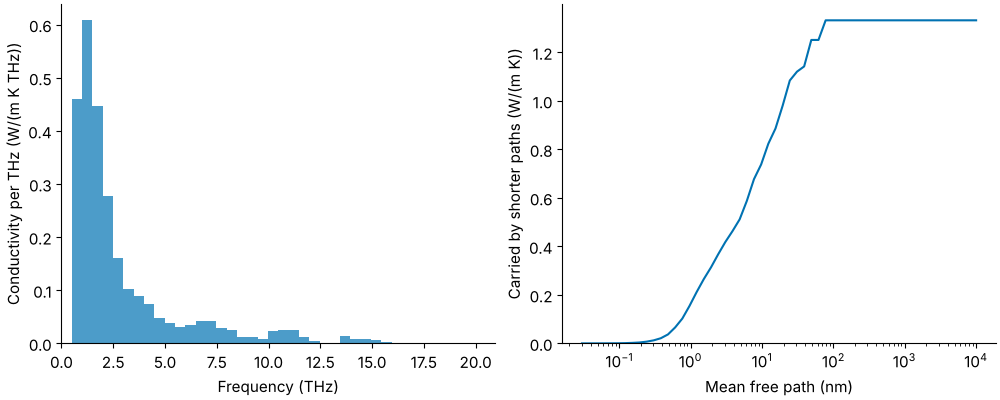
Which phonons of S3 carry the particle part of the conductivity at 300 K, by frequency (left) and accumulated over mean free path (right). Half of it comes from under 1.8 THz, and half from paths shorter than 7.6 nm.

Walls a distance L apart add a rate of about v/L to each mode. This is the mean conductivity with them, taking the terms between branches as unchanged, beside that of an isotopically pure crystal.

| T (K) | Large crystal | L = 10 nm | L = 30 nm | L = 100 nm | L = 1,000 nm | No isotopes |
| --- | --- | --- | --- | --- | --- | --- |
| 100 | 4.84 | 1.48 | 2.32 | 3.33 | 4.55 | 4.90 |
| 300 | 2.03 | 1.45 | 1.69 | 1.88 | 2.01 | 2.04 |
| 600 | 1.48 | 1.28 | 1.37 | 1.44 | 1.47 | 1.48 |

#### Convergence

At 300 K, as means over directions in W/(m K):

| Run | Wave vectors | Range of the constants (Å) | As particles | Between branches | Total |
| --- | --- | --- | --- | --- | --- |
| Main | 56 | 5.29 | 1.332 | 0.699 | 2.030 |
| Coarser mesh | 36 | 5.29 | 1.263 | 0.705 | 1.969 |
| Coarser mesh and shorter range | 36 | 4.34 | 1.167 | 0.712 | 1.878 |

The conductivity of S3 by mesh, at 300 K in W/(m K):

| Run | Wave vectors | Of those, on the line through Γ along the cell's longest repeat | Along that repeat | Along a | Along b | Along c | Mean | Largest share of the particle part in one mode and its images |
| --- | --- | --- | --- | --- | --- | --- | --- | --- |
| Main | 56 | 1 | 0.978 | 2.70 | 2.70 | 0.962 | 2.03 | 3% |
| Second run | 144 | 3 | 1.44 | 2.74 | 2.74 | 1.43 | 2.17 | 3% |

The runs' differences give an error bar on the mean at 300 K. Where the finer mesh gives more, what a mesh misses is taken to go as its spacing.

| Source | Arithmetic | Change (W/(m K)) |
| --- | --- | --- |
| Mesh, carried on to an endless one | (2.030 − 1.969)/(∛(56/36) − 1) | 0.384 |
| Range of the constants | 1.878 − 1.969 | −0.091 |

The root of the sum of their squares is 0.395 W/(m K).

A finite mesh misses the longest sound waves, and relaxation times treat collisions that keep the crystal momentum as if they resisted the flow. Both tend to make the value too low, and leaving out four-phonon scattering and defects makes it too high.

### The polymorph's values

At 300 K the mean is 2.0 ± 0.4 W/(m K). That bar is the mean's alone, and covers the mesh and the range of the third-order constants, but those constants weren't tested against DFT for S3. It doesn't cover the harmonic supercell's size, four-phonon scattering, the shift of frequencies with temperature or defects, which may matter more.

At 300 K S3 conducts 2.70, 2.70 and 0.962 W/(m K) along its conventional axes a, b and c. Half of its particle part comes from mean free paths under 7.6 nm, and grains of 30 nm would bring the mean down to 1.69 W/(m K).



Relaxed in the learned potential, S3 has the same structure as S1 and S4, with no atom over 0.01 Å from its counterpart. So these values are that one structure's, and can't tell those polymorphs apart.

## Inelastic neutron scattering of polymorph S3

The phonons here are calculated in the learned interatomic potential that was used for the structure search.

A neutron that creates a phonon loses that phonon's energy, so the scattering at each momentum transfer Q maps the spectrum. For one mode of angular frequency ω and eigenvector e, the strength is |Σ b·exp(−Q·U·Q/2)·(Q·e)/√m|²·(n + 1)·ħ/(2ω). Σ runs over the primitive cell's N atoms, b is the natural element's coherent scattering length in pymatgen's table, U the atom's mean square displacement, m its mass and n the mode's occupation. The dynamical matrix is taken at Q with the atoms' positions in its phases, so e already holds the phase factor through which the atoms interfere. S(Q, E) is the sum of the strengths in an energy bin, averaged over the directions of Q, and divided by N and by the bin's width. Modes under 0.1 THz are left out.

### Polymorph S3

The phonons are the learned potential's, from a supercell of 3300 atoms. In each of 40 shells of Q, 0.25 1/Å thick, 100 vectors were drawn at random. The table gives S(Q, E) in thousandths of fm² per meV and atom, averaged over ranges of Q in 1/Å. Empty rows are skipped. Below the optical modes the scattering comes from few of the vectors, and is the least sure. Warming fills the low modes, but its thermal factor also weakens every one-phonon line, so the warm spectrum can lie under the cold one at high energies.

| Energy (meV) | 20 K, Q 0 to 2 | 20 K, Q 2 to 4 | 20 K, Q 4 to 6 | 20 K, Q 6 to 8 | 20 K, Q 8 to 10 | 300 K, Q 2 to 10 |
| --- | --- | --- | --- | --- | --- | --- |
| 0.0 to 2.1 | 0.9 | 3.3 | 7.1 | 20.3 | 15.3 | 79.3 |
| 2.1 to 4.3 | 1.4 | 10.9 | 29.5 | 63.7 | 70.8 | 212.4 |
| 4.3 to 6.4 | 2.2 | 21.0 | 56.7 | 113.8 | 144.5 | 269.9 |
| 6.4 to 8.6 | 4.4 | 40.9 | 102.0 | 196.2 | 238.1 | 358.2 |
| 8.6 to 10.7 | 4.2 | 44.9 | 110.8 | 204.4 | 279.0 | 309.1 |
| 10.7 to 12.9 | 3.4 | 42.4 | 105.8 | 199.3 | 269.1 | 246.4 |
| 12.9 to 15.0 | 3.1 | 38.7 | 99.2 | 182.7 | 250.9 | 201.9 |
| 15.0 to 17.1 | 3.2 | 35.4 | 88.7 | 158.8 | 219.5 | 158.6 |
| 17.1 to 19.3 | 2.5 | 25.9 | 68.0 | 123.7 | 165.9 | 109.6 |
| 19.3 to 21.4 | 2.7 | 27.8 | 70.6 | 128.5 | 174.4 | 106.2 |
| 21.4 to 23.6 | 2.9 | 27.9 | 65.7 | 127.7 | 161.0 | 96.0 |
| 23.6 to 25.7 | 3.1 | 29.0 | 66.1 | 131.6 | 176.7 | 96.5 |
| 25.7 to 27.9 | 3.6 | 26.6 | 64.1 | 117.9 | 162.0 | 83.6 |
| 27.9 to 30.0 | 3.3 | 20.0 | 47.4 | 88.4 | 124.5 | 60.6 |
| 30.0 to 32.1 | 2.6 | 14.7 | 35.9 | 67.2 | 98.8 | 44.8 |
| 32.1 to 34.3 | 1.6 | 9.4 | 22.9 | 43.5 | 64.6 | 29.3 |
| 34.3 to 36.4 | 2.3 | 12.3 | 31.5 | 54.8 | 81.1 | 36.6 |
| 36.4 to 38.6 | 0.8 | 6.1 | 15.9 | 30.0 | 43.2 | 20.1 |
| 38.6 to 40.7 | 0.4 | 3.6 | 9.6 | 19.0 | 23.8 | 11.9 |
| 40.7 to 42.9 | 0.9 | 7.4 | 18.4 | 36.6 | 56.6 | 24.5 |
| 42.9 to 45.0 | 0.8 | 5.4 | 15.2 | 27.9 | 40.8 | 18.4 |
| 45.0 to 47.1 | 1.0 | 6.4 | 18.2 | 34.8 | 48.7 | 22.4 |
| 47.1 to 49.3 | 0.8 | 5.8 | 14.1 | 26.2 | 41.1 | 18.1 |
| 49.3 to 51.4 | 0.2 | 2.3 | 5.8 | 9.5 | 16.8 | 7.0 |
| 51.4 to 53.6 | 0.4 | 3.5 | 8.3 | 15.7 | 21.6 | 8.8 |
| 53.6 to 55.7 | 0.3 | 2.9 | 7.9 | 13.2 | 22.4 | 8.5 |
| 55.7 to 57.9 | 1.3 | 9.4 | 26.1 | 41.3 | 68.2 | 27.6 |
| 57.9 to 60.0 | 1.2 | 7.2 | 21.5 | 30.9 | 53.1 | 20.9 |
| 60.0 to 62.1 | 1.7 | 8.8 | 23.4 | 37.0 | 62.1 | 24.1 |
| 62.1 to 64.3 | 1.7 | 8.6 | 22.7 | 35.8 | 60.5 | 23.1 |
| 64.3 to 66.4 | 2.2 | 9.7 | 25.8 | 42.2 | 72.3 | 26.0 |
| 66.4 to 68.6 | 0.0 | 0.0 | 0.0 | 0.1 | 0.0 | 0.0 |
| 72.9 to 75.0 | 0.8 | 2.7 | 7.4 | 11.0 | 19.9 | 7.0 |
| 75.0 to 77.1 | 0.7 | 2.1 | 5.7 | 9.6 | 16.1 | 5.6 |
| 77.1 to 79.3 | 1.3 | 3.6 | 10.5 | 17.9 | 29.2 | 10.6 |
| 79.3 to 81.4 | 0.8 | 3.4 | 9.6 | 16.1 | 26.4 | 10.3 |
| 81.4 to 83.6 | 0.2 | 1.1 | 2.6 | 5.6 | 9.6 | 3.5 |

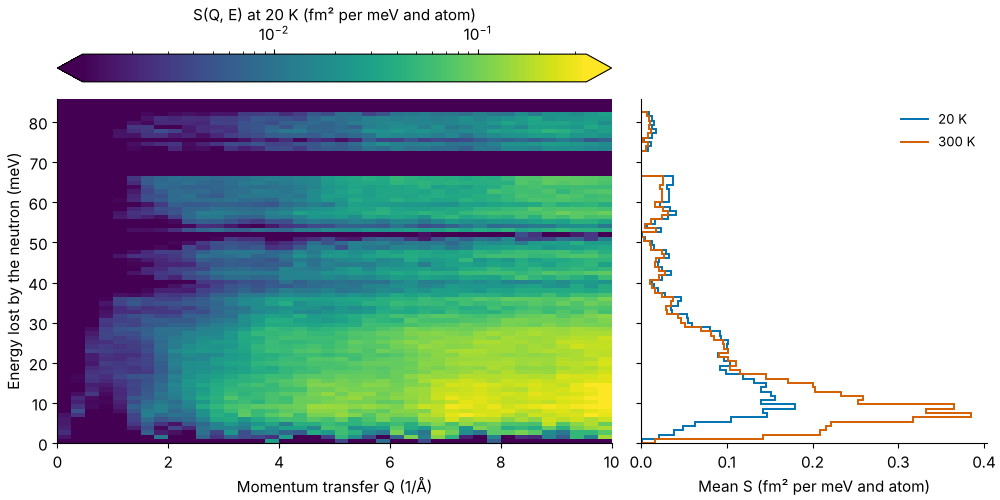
The coherent one-phonon scattering by a powder of S3 at 20 K (left, on a logarithmic scale), and its mean over Q from 2 to 10 1/Å at two temperatures (right). The speckle comes from sampling 100 vectors in each shell of Q.

These are the peaks of the mean spectrum at 20 K. A peak is a bin, 1.07 meV wide, that stands over three combined standard errors above the dip between it and any higher one. The search starts after the first bin that lies wholly above 0.1 THz, and at most the ten highest are listed.

| Energy (meV) | THz | S (fm² per meV and atom) | Standard error of S over ten batches of directions |
| --- | --- | --- | --- |
| 9.1 | 2.20 | 0.1798 | ±0.0043 |
| 11.3 | 2.72 | 0.1567 | ±0.0034 |
| 19.8 | 4.79 | 0.1036 | ±0.0012 |
| 25.2 | 6.09 | 0.1019 | ±0.0014 |
| 35.9 | 8.68 | 0.0463 | ±0.0009 |
| 42.3 | 10.23 | 0.0348 | ±0.0009 |
| 46.6 | 11.27 | 0.0324 | ±0.0008 |
| 53.0 | 12.83 | 0.0239 | ±0.0009 |
| 57.3 | 13.86 | 0.0407 | ±0.0008 |
| 65.9 | 15.93 | 0.0379 | ±0.0006 |

### Limits

The bars cover the sampling alone. Incoherent scattering, absorption, scattering by several phonons and the modes' widths are left out, as is which Q and E an instrument can reach. For these phonons DFT's structure of S3 was relaxed afresh in the learned potential, which changed it by 2.0% in volume and up to 0.83 Å in an atom's place. The phonons are those of the result, which can differ from the search's structure too. In the learned potential S3 doesn't keep DFT's structure (P-1). Relaxed and then shaken, it falls by a further 1.1 meV per atom to a distorted one (C2/c), and its phonons are those of that structure. No separate long-range electric term is added to the phonons, so the splitting of longitudinal from transverse optical modes is missing at Γ and rough near it. The potential has no spins, and magnetic scattering is left out.

Relaxed in the learned potential, S3 has the same structure as S1 and S4, with no atom over 0.01 Å from its counterpart. So these values are that one structure's, and can't tell those polymorphs apart.

## Powder patterns and thermal motion of polymorph S3

DFT here is VASP in r²SCAN+rVV10.

The phonons here are calculated in the learned interatomic potential that was used for the structure search.

A powder pattern is how a laboratory would recognise the phase. The lines' places follow from the cell by Bragg's law, λ = 2d sin θ, and their strengths from the structure factor F = Σ f·exp(−2π² g·U·g)·exp(2πi g·r), summed over the atoms. Here g is the reciprocal vector of length 1/d, r an atom's place, U its tensor of mean square displacements, and f its scattering strength. For X-rays f starts at the atomic number and falls with sin θ/λ, and for neutrons it's a fixed length, which doesn't grow with the atomic number. Both come from standard tables for neutral, natural atoms. The wavelength is set to λ = 1.5406 Å (copper Kα₁) throughout.

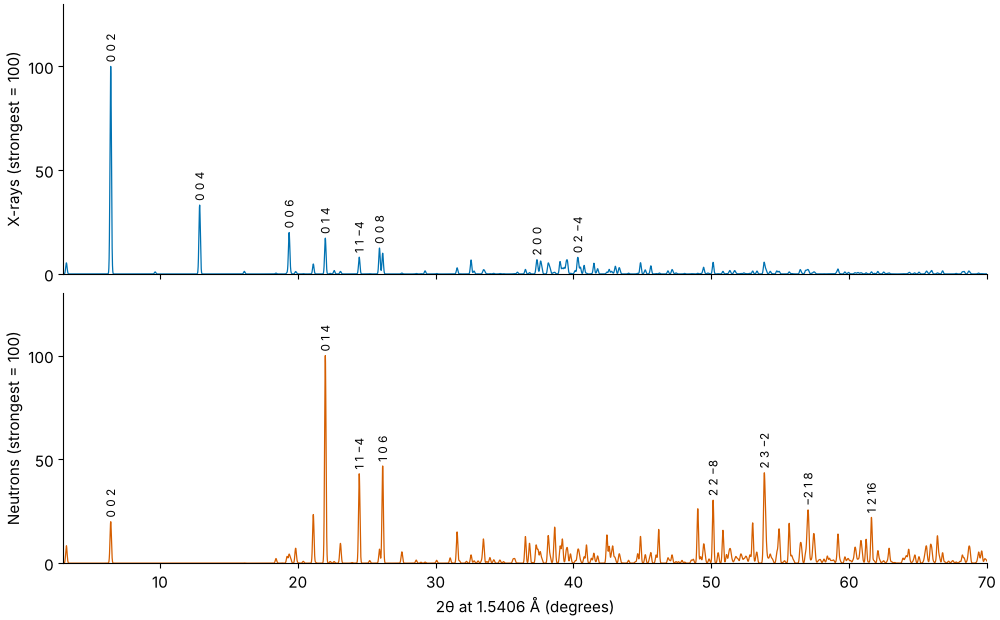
The calculated powder pattern of S3, for X-rays (top) and neutrons (bottom). Lines are given a full width of 0.12°, and some strong peaks are labelled, in the conventional cell of S3, by the reflection that adds the most at their top.

### Polymorph S3

DFT's static cell, in P-1, has a = 5.356, b = 5.363 and c = 27.332 Å, with α = 85.0°, β = 85.0° and γ = 63.1°. The thermal strain comes from the learned potential's phonons in twelve strained cells. To first order it is the elastic compliance times Σ E·γ/V, where E is a mode's energy with its zero-point part, γ its Grüneisen tensor and V the volume. At 300 K that gives 0.36%, 0.36% and 0.95% along a, b and c. The cell then has a = 5.375, b = 5.382 and c = 27.593 Å, with α = 85.3°, β = 85.3° and γ = 63.5°, which is 2.1% larger in volume. The fractional coordinates are left as DFT's.

#### Thermal motion

An atom of mass m has U = Σ E·e·e*/(m·ω²), averaged over the mesh's wave vectors and summed over the branches, where E is a mode's energy with its zero-point part and e the atom's part of its eigenvector. These come from the learned potential's harmonic phonons, on a mesh of 12×12×2. A finite mesh misses a little of the longest waves' motion. At 300 K the distinct sites have the following, in Å², with B = 8π²U for the mean.

| Element and Wyckoff letter | x | y | z | Least U | Middle | Greatest | Mean U | B |
| --- | --- | --- | --- | --- | --- | --- | --- | --- |
| O i | 0.8880 | 0.7886 | 0.1969 | 0.0073 | 0.0092 | 0.0104 | 0.0090 | 0.71 |
| O i | 0.7912 | 0.8860 | 0.7103 | 0.0073 | 0.0092 | 0.0104 | 0.0090 | 0.71 |
| F i | 0.8933 | 0.2820 | 0.0164 | 0.0071 | 0.0179 | 0.0229 | 0.0160 | 1.26 |
| F i | 0.4185 | 0.7990 | 0.5445 | 0.0071 | 0.0179 | 0.0229 | 0.0160 | 1.26 |
| F i | 0.8199 | 0.2266 | 0.5361 | 0.0074 | 0.0158 | 0.0208 | 0.0147 | 1.16 |
| F i | 0.9859 | 0.1330 | 0.3849 | 0.0065 | 0.0209 | 0.0231 | 0.0168 | 1.33 |
| F i | 0.5826 | 0.7831 | 0.9645 | 0.0060 | 0.0166 | 0.0222 | 0.0150 | 1.18 |
| F i | 0.8547 | 0.0390 | 0.1046 | 0.0065 | 0.0209 | 0.0231 | 0.0168 | 1.33 |
| F i | 0.4230 | 0.0649 | 0.6232 | 0.0077 | 0.0193 | 0.0310 | 0.0193 | 1.53 |
| F i | 0.1077 | 0.5777 | 0.3802 | 0.0080 | 0.0168 | 0.0225 | 0.0158 | 1.25 |
| F i | 0.6159 | 0.2653 | 0.9424 | 0.0074 | 0.0158 | 0.0208 | 0.0147 | 1.16 |
| F i | 0.3457 | 0.0420 | 0.1316 | 0.0080 | 0.0168 | 0.0226 | 0.0158 | 1.25 |
| F i | 0.5082 | 0.3870 | 0.3143 | 0.0086 | 0.0124 | 0.0255 | 0.0155 | 1.22 |
| F i | 0.0398 | 0.4912 | 0.9059 | 0.0077 | 0.0193 | 0.0309 | 0.0193 | 1.52 |
| F i | 0.7540 | 0.6197 | 0.4616 | 0.0060 | 0.0166 | 0.0222 | 0.0150 | 1.18 |
| F i | 0.4038 | 0.4912 | 0.8305 | 0.0086 | 0.0124 | 0.0255 | 0.0155 | 1.22 |
| Fe i | 0.2717 | 0.2201 | 0.8617 | 0.0069 | 0.0072 | 0.0088 | 0.0077 | 0.60 |
| Fe i | 0.2604 | 0.2308 | 0.3498 | 0.0069 | 0.0072 | 0.0089 | 0.0077 | 0.60 |
| Fe i | 0.8632 | 0.8728 | 0.9295 | 0.0060 | 0.0070 | 0.0078 | 0.0069 | 0.55 |
| Fe h | 0.5000 | 0.5000 | 0.5000 | 0.0058 | 0.0066 | 0.0074 | 0.0066 | 0.52 |
| Fe i | 0.8672 | 0.8762 | 0.4236 | 0.0060 | 0.0070 | 0.0078 | 0.0069 | 0.55 |
| Fe e | 0.5000 | 0.5000 | 0.0000 | 0.0058 | 0.0066 | 0.0074 | 0.0066 | 0.52 |
| Pd i | 0.0493 | 0.4503 | 0.2429 | 0.0053 | 0.0068 | 0.0099 | 0.0073 | 0.58 |
| Pd i | 0.4496 | 0.0504 | 0.7561 | 0.0053 | 0.0068 | 0.0099 | 0.0073 | 0.58 |
| Pd i | 0.0495 | 0.9509 | 0.2431 | 0.0051 | 0.0070 | 0.0103 | 0.0074 | 0.59 |
| Pd i | 0.4502 | 0.5499 | 0.7579 | 0.0046 | 0.0069 | 0.0098 | 0.0071 | 0.56 |

| T (K) | Mean U of O | Mean U of F | Mean U of Fe | Mean U of Pd |
| --- | --- | --- | --- | --- |
| 0 | 0.0029 | 0.0045 | 0.0016 | 0.0013 |
| 100 | 0.0043 | 0.0069 | 0.0029 | 0.0027 |
| 200 | 0.0065 | 0.0113 | 0.0050 | 0.0050 |
| 300 | 0.0090 | 0.0161 | 0.0072 | 0.0073 |
| 400 | 0.0115 | 0.0211 | 0.0094 | 0.0096 |
| 600 | 0.0168 | 0.0313 | 0.0140 | 0.0144 |
| 900 | 0.0249 | 0.0466 | 0.0209 | 0.0215 |

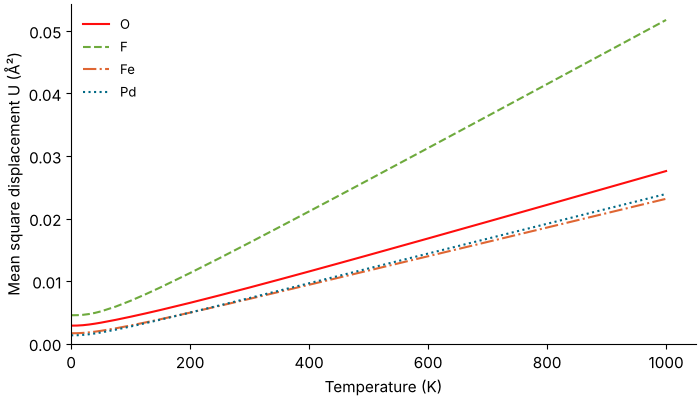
The harmonic mean square displacement along one direction in S3, averaged over directions and over each element's atoms. What remains at 0 K is zero-point motion.

#### The strongest X-ray line, worked through

For 0 0 2, d = 13.7324 Å, so 2θ = 6.43° and sin θ/λ = 0.0364 per Å. Each element's sum is over its atoms in the calculated cell of 50, and holds their phases and thermal factors.

| Element | f (electrons) | Sum, real part | Imaginary part |
| --- | --- | --- | --- |
| O | 7.89 | −3.325 | 0.000 |
| F | 8.90 | 9.584 | 0.000 |
| Fe | 25.62 | 3.455 | 0.000 |
| Pd | 45.59 | −7.961 | 0.000 |

Adding f times each sum gives |F| = 215.3 electrons. The line's strength is |F|² times the number of equivalent reflections, 2, times the Lorentz and polarisation factor (1 + cos²2θ)/(sin²θ·cos θ) = 632.6. Neutrons have the same form without the factor 1 + cos²2θ.

#### Lines

From 2θ = 3.1° to 70°, 311 distinct reflections reach 1% of the strongest for X-rays or for neutrons. These are the 150 strongest. Reflections that overlap are listed apart.

| h k l | d (Å) | 2θ (°) | Equivalents | X-ray F (electrons) | X-ray strength (strongest = 100) | Neutron F (fm) | Neutron strength (strongest = 100) |
| --- | --- | --- | --- | --- | --- | --- | --- |
| 0 0 1 | 27.4647 | 3.21 | 2 | 24.8 | 5.3 | 6.6 | 14.9 |
| 0 0 2 | 13.7324 | 6.43 | 2 | 215.3 | 100.0 | 20.5 | 35.7 |
| 0 0 4 | 6.8662 | 12.88 | 2 | 249.9 | 33.2 | 0.4 | 0.0 |
| 0 1 0 | 4.8125 | 18.42 | 2 | 39.7 | 0.4 | 19.4 | 4.0 |
| 1 0 2 | 4.6109 | 19.23 | 2 | 39.1 | 0.4 | 19.6 | 3.7 |
| 0 0 6 | 4.5775 | 19.38 | 2 | 293.6 | 19.9 | 27.7 | 7.3 |
| 1 1 0 | 4.5512 | 19.49 | 2 | 49.1 | 0.5 | 20.6 | 4.0 |
| 0 1 −2 | 4.4723 | 19.84 | 2 | 57.4 | 0.7 | 30.0 | 8.2 |
| 1 0 −2 | 4.4651 | 19.87 | 2 | 47.2 | 0.5 | 23.8 | 5.1 |
| 1 1 −2 | 4.2012 | 21.13 | 2 | 157.7 | 4.8 | 72.0 | 41.8 |
| 0 1 4 | 4.0372 | 22.00 | 2 | 232.6 | 9.6 | 115.7 | 100.0 |
| 1 0 4 | 4.0362 | 22.00 | 2 | 208.1 | 7.7 | 102.8 | 78.8 |
| 0 1 −4 | 3.8512 | 23.08 | 2 | 48.7 | 0.4 | 30.7 | 6.4 |
| 1 0 −4 | 3.8454 | 23.11 | 2 | 75.0 | 0.9 | 41.3 | 11.5 |
| 1 1 −4 | 3.6359 | 24.46 | 2 | 238.3 | 8.1 | 112.5 | 77.0 |
| 0 0 8 | 3.4331 | 25.93 | 2 | 315.0 | 12.5 | 47.0 | 12.0 |
| 1 0 6 | 3.4033 | 26.16 | 2 | 216.4 | 5.8 | 98.4 | 51.8 |
| 0 1 6 | 3.4030 | 26.17 | 2 | 184.6 | 4.2 | 77.0 | 31.7 |
| 0 1 −6 | 3.2367 | 27.54 | 2 | 39.5 | 0.2 | 30.7 | 4.6 |
| 1 0 −6 | 3.2325 | 27.57 | 2 | 49.2 | 0.3 | 34.6 | 5.8 |
| 1 1 8 | 2.8770 | 31.06 | 2 | 23.3 | 0.0 | 34.2 | 4.5 |
| 1 −1 0 | 2.8322 | 31.56 | 2 | 189.4 | 3.0 | 84.6 | 26.8 |
| 0 0 10 | 2.7465 | 32.58 | 2 | 295.3 | 6.7 | 44.8 | 7.1 |
| 1 2 0 | 2.6763 | 33.46 | 2 | 123.5 | 1.1 | 62.9 | 13.3 |
| 2 1 0 | 2.6729 | 33.50 | 2 | 103.7 | 0.8 | 52.6 | 9.3 |
| 2 1 −1 | 2.6388 | 33.95 | 2 | 43.4 | 0.1 | 35.4 | 4.1 |
| 1 1 10 | 2.4584 | 36.52 | 2 | 190.4 | 2.2 | 89.4 | 22.9 |
| 1 0 10 | 2.4393 | 36.82 | 2 | 102.9 | 0.6 | 74.0 | 15.4 |
| 1 −1 6 | 2.4094 | 37.29 | 2 | 77.9 | 0.3 | 69.2 | 13.2 |
| 2 0 0 | 2.4030 | 37.39 | 2 | 217.9 | 2.7 | 40.3 | 4.4 |
| 2 1 6 | 2.3988 | 37.46 | 2 | 78.7 | 0.4 | 44.8 | 5.5 |
| 0 2 2 | 2.3906 | 37.59 | 2 | 239.6 | 3.2 | 58.0 | 9.1 |
| 2 0 −1 | 2.3832 | 37.72 | 2 | 186.7 | 2.0 | 36.1 | 3.5 |
| 0 2 3 | 2.3564 | 38.16 | 2 | 249.5 | 3.4 | 75.3 | 15.0 |
| 2 0 3 | 2.3542 | 38.20 | 2 | 177.4 | 1.7 | 59.9 | 9.5 |
| 0 2 −2 | 2.3502 | 38.27 | 2 | 198.4 | 2.1 | 36.1 | 3.4 |
| 2 0 −2 | 2.3466 | 38.33 | 2 | 164.4 | 1.5 | 39.8 | 4.2 |
| 1 2 −5 | 2.3297 | 38.62 | 2 | 85.6 | 0.4 | 77.4 | 15.5 |
| 2 1 −5 | 2.3268 | 38.67 | 2 | 96.1 | 0.5 | 86.8 | 19.4 |
| 2 0 4 | 2.3054 | 39.04 | 2 | 307.7 | 4.9 | 68.9 | 12.0 |
| 1 −1 7 | 2.2974 | 39.18 | 2 | 58.7 | 0.2 | 46.1 | 5.4 |
| −1 1 7 | 2.2955 | 39.21 | 2 | 80.9 | 0.3 | 73.2 | 13.5 |
| 2 2 2 | 2.2806 | 39.48 | 2 | 308.1 | 4.8 | 58.9 | 8.6 |
| 2 2 0 | 2.2756 | 39.57 | 2 | 325.8 | 5.4 | 66.7 | 11.0 |
| 1 0 11 | 2.2638 | 39.79 | 2 | 69.3 | 0.2 | 52.6 | 6.8 |
| 0 2 −4 | 2.2361 | 40.30 | 2 | 345.9 | 5.8 | 55.2 | 7.3 |
| 2 0 −4 | 2.2325 | 40.37 | 2 | 288.6 | 4.0 | 50.4 | 6.1 |
| 1 2 −6 | 2.2298 | 40.42 | 2 | 62.7 | 0.2 | 45.5 | 4.9 |
| 2 2 −2 | 2.2110 | 40.78 | 2 | 295.9 | 4.1 | 47.9 | 5.4 |
| 1 2 8 | 2.2028 | 40.94 | 2 | 66.8 | 0.2 | 46.4 | 5.0 |
| 2 1 8 | 2.2019 | 40.95 | 2 | 64.0 | 0.2 | 68.3 | 10.8 |
| −1 1 8 | 2.1838 | 41.31 | 2 | 48.2 | 0.1 | 41.4 | 3.9 |
| 0 2 6 | 2.1753 | 41.48 | 2 | 223.2 | 2.3 | 50.6 | 5.8 |
| 2 0 −5 | 2.1611 | 41.76 | 2 | 226.1 | 2.3 | 50.3 | 5.7 |
| 1 2 −7 | 2.1288 | 42.43 | 2 | 75.1 | 0.2 | 63.8 | 8.9 |
| 1 1 12 | 2.1285 | 42.43 | 2 | 119.6 | 0.6 | 80.1 | 14.0 |
| 2 2 6 | 2.1206 | 42.60 | 2 | 226.2 | 2.2 | 81.1 | 14.3 |
| 0 0 13 | 2.1127 | 42.77 | 2 | 168.6 | 1.2 | 56.6 | 6.9 |
| 0 1 12 | 2.1083 | 42.86 | 2 | 87.1 | 0.3 | 74.0 | 11.7 |
| 0 2 −6 | 2.0873 | 43.31 | 2 | 245.6 | 2.5 | 55.4 | 6.5 |
| 2 0 −6 | 2.0839 | 43.39 | 2 | 173.9 | 1.2 | 41.2 | 3.6 |
| 2 1 −8 | 2.0271 | 44.67 | 2 | 85.0 | 0.3 | 60.4 | 7.3 |
| 0 2 8 | 2.0186 | 44.87 | 2 | 235.1 | 2.1 | 84.3 | 14.1 |
| 2 0 8 | 2.0181 | 44.88 | 2 | 297.0 | 3.4 | 67.7 | 9.1 |
| 2 0 −7 | 2.0038 | 45.22 | 2 | 220.3 | 1.8 | 50.9 | 5.1 |
| 2 2 8 | 1.9868 | 45.62 | 2 | 325.7 | 3.9 | 66.4 | 8.5 |
| 0 1 13 | 1.9712 | 46.01 | 2 | 66.2 | 0.2 | 51.2 | 5.0 |
| 2 2 −6 | 1.9638 | 46.19 | 2 | 21.5 | 0.0 | 123.6 | 28.8 |
| 2 0 9 | 1.9370 | 46.86 | 2 | 113.2 | 0.4 | 49.3 | 4.5 |
| 0 2 −8 | 1.9256 | 47.16 | 2 | 238.8 | 1.9 | 61.8 | 6.9 |
| 0 2 10 | 1.8566 | 49.03 | 2 | 98.9 | 0.3 | 123.1 | 25.8 |
| 2 0 10 | 1.8565 | 49.03 | 2 | 23.1 | 0.0 | 111.2 | 21.1 |
| 1 −2 1 | 1.8429 | 49.42 | 2 | 54.4 | 0.1 | 48.6 | 4.0 |
| −2 1 1 | 1.8416 | 49.45 | 2 | 53.2 | 0.1 | 50.6 | 4.3 |
| 1 2 −10 | 1.8407 | 49.48 | 2 | 59.9 | 0.1 | 47.4 | 3.8 |
| 2 1 −10 | 1.8389 | 49.53 | 2 | 76.4 | 0.2 | 53.8 | 4.9 |
| 2 2 −8 | 1.8179 | 50.14 | 2 | 433.5 | 5.6 | 178.4 | 52.2 |
| 1 −2 3 | 1.8062 | 50.49 | 2 | 49.6 | 0.1 | 59.5 | 5.7 |
| −2 1 3 | 1.8046 | 50.54 | 2 | 43.6 | 0.1 | 51.1 | 4.2 |
| −1 2 4 | 1.7942 | 50.85 | 2 | 173.1 | 0.9 | 112.6 | 20.3 |
| 2 −1 4 | 1.7939 | 50.86 | 2 | 117.7 | 0.4 | 70.7 | 8.0 |
| 0 1 −14 | 1.7856 | 51.11 | 2 | 66.8 | 0.1 | 66.3 | 7.0 |
| −1 1 12 | 1.7794 | 51.30 | 2 | 88.4 | 0.2 | 52.8 | 4.4 |
| −2 1 4 | 1.7757 | 51.42 | 2 | 84.5 | 0.2 | 61.6 | 6.0 |
| 1 2 −11 | 1.7533 | 52.12 | 2 | 72.0 | 0.1 | 59.0 | 5.4 |
| 1 3 4 | 1.7506 | 52.21 | 2 | 49.7 | 0.1 | 49.6 | 3.8 |
| 2 −1 6 | 1.7261 | 53.01 | 2 | 166.6 | 0.7 | 103.1 | 15.9 |
| −1 2 6 | 1.7259 | 53.01 | 2 | 161.5 | 0.7 | 108.1 | 17.5 |
| 0 0 16 | 1.7165 | 53.33 | 2 | 228.3 | 1.3 | 61.7 | 5.6 |
| 2 0 12 | 1.7016 | 53.83 | 2 | 357.9 | 3.2 | 130.6 | 24.9 |
| 0 2 12 | 1.7015 | 53.84 | 2 | 187.5 | 0.9 | 84.1 | 10.3 |
| 2 3 −2 | 1.7011 | 53.85 | 2 | 204.5 | 1.1 | 137.0 | 27.4 |
| 3 2 −2 | 1.6995 | 53.90 | 2 | 197.8 | 1.0 | 130.3 | 24.7 |
| 1 3 6 | 1.6983 | 53.94 | 2 | 151.4 | 0.6 | 80.7 | 9.5 |
| 3 1 6 | 1.6967 | 54.00 | 2 | 139.3 | 0.5 | 80.8 | 9.5 |
| 2 0 −11 | 1.6885 | 54.29 | 2 | 219.2 | 1.2 | 52.6 | 4.0 |
| 2 2 −10 | 1.6749 | 54.76 | 2 | 239.2 | 1.4 | 63.6 | 5.7 |
| 1 2 −12 | 1.6711 | 54.90 | 2 | 164.9 | 0.7 | 97.6 | 13.5 |
| 2 1 −12 | 1.6697 | 54.95 | 2 | 177.7 | 0.8 | 116.6 | 19.2 |
| 1 2 14 | 1.6500 | 55.66 | 2 | 155.6 | 0.6 | 119.1 | 19.6 |
| 2 1 14 | 1.6499 | 55.66 | 2 | 135.1 | 0.4 | 101.4 | 14.2 |
| 2 3 −4 | 1.6459 | 55.81 | 2 | 74.8 | 0.1 | 55.4 | 4.2 |
| 0 2 13 | 1.6286 | 56.46 | 2 | 263.7 | 1.6 | 83.1 | 9.3 |
| 1 3 8 | 1.6271 | 56.51 | 2 | 97.1 | 0.2 | 61.6 | 5.1 |
| 3 1 8 | 1.6259 | 56.56 | 2 | 128.6 | 0.4 | 83.5 | 9.4 |
| 0 2 −12 | 1.6184 | 56.85 | 2 | 265.7 | 1.6 | 76.4 | 7.8 |
| 1 −2 8 | 1.6156 | 56.95 | 2 | 127.9 | 0.4 | 76.5 | 7.8 |
| 1 3 −6 | 1.6151 | 56.97 | 2 | 125.7 | 0.3 | 86.9 | 10.1 |
| −2 1 8 | 1.6137 | 57.02 | 2 | 164.5 | 0.6 | 108.7 | 15.7 |
| 1 −1 14 | 1.6133 | 57.04 | 2 | 145.4 | 0.5 | 89.2 | 10.6 |
| 3 1 −6 | 1.6125 | 57.07 | 2 | 143.3 | 0.5 | 89.3 | 10.6 |
| −1 1 14 | 1.6120 | 57.09 | 2 | 139.8 | 0.4 | 72.8 | 7.0 |
| 0 3 0 | 1.6042 | 57.39 | 2 | 120.2 | 0.3 | 82.4 | 8.9 |
| 3 0 1 | 1.6041 | 57.40 | 2 | 46.8 | 0.0 | 52.7 | 3.7 |
| 0 3 2 | 1.6026 | 57.46 | 2 | 157.5 | 0.5 | 97.9 | 12.6 |
| 3 0 0 | 1.6020 | 57.48 | 2 | 76.7 | 0.1 | 55.6 | 4.1 |
| 3 0 2 | 1.6007 | 57.53 | 2 | 146.2 | 0.5 | 78.1 | 8.0 |
| 3 0 4 | 1.5782 | 58.43 | 2 | 74.4 | 0.1 | 66.8 | 5.7 |
| 2 0 14 | 1.5595 | 59.20 | 2 | 316.0 | 2.0 | 131.4 | 21.7 |
| 1 1 −16 | 1.5574 | 59.29 | 2 | 90.4 | 0.2 | 52.4 | 3.4 |
| 1 3 −8 | 1.5311 | 60.41 | 2 | 129.0 | 0.3 | 73.9 | 6.7 |
| 3 1 −8 | 1.5287 | 60.51 | 2 | 114.2 | 0.3 | 72.8 | 6.4 |
| 1 2 −14 | 1.5221 | 60.80 | 2 | 82.4 | 0.1 | 59.6 | 4.3 |
| 1 −2 10 | 1.5209 | 60.86 | 2 | 133.2 | 0.3 | 92.0 | 10.2 |
| −2 1 10 | 1.5191 | 60.94 | 2 | 111.7 | 0.2 | 79.7 | 7.6 |
| 3 3 4 | 1.5123 | 61.24 | 2 | 171.1 | 0.6 | 130.9 | 20.5 |
| 2 1 16 | 1.5037 | 61.63 | 2 | 154.8 | 0.4 | 115.5 | 15.8 |
| 1 2 16 | 1.5037 | 61.63 | 2 | 177.6 | 0.6 | 141.1 | 23.5 |
| 0 2 15 | 1.4936 | 62.09 | 2 | 251.3 | 1.2 | 85.5 | 8.6 |
| 1 0 18 | 1.4764 | 62.90 | 2 | 110.9 | 0.2 | 75.5 | 6.5 |
| 0 1 18 | 1.4759 | 62.92 | 2 | 125.7 | 0.3 | 74.7 | 6.4 |
| 0 3 9 | 1.4502 | 64.17 | 2 | 36.9 | 0.0 | 56.8 | 3.6 |
| 2 3 12 | 1.4472 | 64.32 | 2 | 128.4 | 0.3 | 83.9 | 7.8 |
| 3 2 12 | 1.4467 | 64.34 | 2 | 110.9 | 0.2 | 57.0 | 3.6 |
| 1 2 17 | 1.4379 | 64.79 | 2 | 72.0 | 0.1 | 64.7 | 4.6 |
| 2 0 16 | 1.4321 | 65.08 | 2 | 219.7 | 0.8 | 66.3 | 4.8 |
| 0 2 −15 | 1.4231 | 65.54 | 2 | 82.2 | 0.1 | 74.8 | 6.1 |
| 2 0 −15 | 1.4215 | 65.62 | 2 | 277.9 | 1.2 | 107.7 | 12.5 |
| 2 −2 0 | 1.4161 | 65.91 | 2 | 202.7 | 0.7 | 101.1 | 11.0 |
| 2 −2 1 | 1.4143 | 66.00 | 2 | 229.4 | 0.8 | 84.2 | 7.6 |
| 1 1 −18 | 1.4065 | 66.42 | 2 | 174.1 | 0.5 | 146.3 | 22.8 |
| 2 −2 3 | 1.3997 | 66.78 | 2 | 218.5 | 0.7 | 66.6 | 4.7 |
| −2 2 3 | 1.3993 | 66.80 | 2 | 223.2 | 0.8 | 64.9 | 4.4 |
| 0 2 17 | 1.3735 | 68.22 | 2 | 222.6 | 0.7 | 71.1 | 5.2 |
| 0 2 −16 | 1.3654 | 68.69 | 2 | 289.8 | 1.2 | 98.6 | 9.9 |
| 2 0 −16 | 1.3639 | 68.77 | 2 | 162.6 | 0.4 | 94.6 | 9.1 |
| 2 −2 6 | 1.3532 | 69.40 | 2 | 157.3 | 0.4 | 71.1 | 5.1 |
| −2 2 6 | 1.3525 | 69.43 | 2 | 47.9 | 0.0 | 57.7 | 3.3 |
| −1 3 2 | 1.3499 | 69.59 | 2 | 59.4 | 0.1 | 65.4 | 4.3 |
| 3 −1 2 | 1.3490 | 69.64 | 2 | 83.0 | 0.1 | 87.2 | 7.6 |

### Limits

Texture, absorption, anomalous scattering and diffuse scattering are left out. The peaks' angles have no error bar, since the learned potential's relaxed structure is too far from DFT's for their lines to be compared. The neutron pattern is the nuclei's alone, with no magnetic lines. For these phonons DFT's structure of S3 was relaxed afresh in the learned potential, which changed it by 2.0% in volume and up to 0.83 Å in an atom's place. Only the thermal motion and expansion come from the result, which can differ from the search's structure too. In the learned potential S3 doesn't keep DFT's structure (P-1). Relaxed and then shaken, it falls by a further 1.1 meV per atom to a distorted one (C2/c), and its phonons are those of that structure. No separate long-range electric term is added to the phonons, so the splitting of longitudinal from transverse optical modes is missing at Γ and rough near it. Fluorescence from Fe would raise the background at this wavelength (copper Kα₁).

Relaxed in the learned potential, S3 has the same structure as S1 and S4, with no atom over 0.01 Å from its counterpart. So the thermal motion and expansion here are that one structure's, and can't tell those polymorphs apart.

## Molecular dynamics of Fe5Pd4O2F14, polymorph S3

Classical molecular dynamics in a learned interatomic potential, by velocity Verlet with stochastic rescaling of the velocities and of the cell, which sample the constant-temperature, constant-pressure ensemble. It asks whether the structure survives heat, where it melts, and how its atoms move. The nuclei are classical, which overstates the heat capacity and the expansion of light or stiffly bound atoms near room temperature, and understates their motion. The potential has no explicit electrons or spins. The runs last tens of picoseconds in small boxes, so surviving them shows that nothing happens quickly, and says nothing of slow decomposition.

### The box

Relaxed again in the learned potential, the cell has 50 atoms, with a = 5.379, b = 5.384 and c = 28.092 Å, α = 84.7°, β = 84.7° and γ = 63.0°. Its volume is 14.419 Å³ per atom, 3.5% more than in r²SCAN+rVV10. This is the smallest cell with its shortest edges, and all directions below refer to it.

| Atom | Element | x | y | z |
| --- | --- | --- | --- | --- |
| 1 | O | 0.2014 | 0.1185 | 0.7975 |
| 2 | O | 0.7986 | 0.8815 | 0.2025 |
| 3 | O | 0.1191 | 0.2008 | 0.2913 |
| 4 | O | 0.8809 | 0.7992 | 0.7087 |
| 5 | F | 0.7065 | 0.1323 | 0.9748 |
| 6 | F | 0.1962 | 0.6254 | 0.4576 |
| 7 | F | 0.7399 | 0.1890 | 0.4614 |
| 8 | F | 0.9041 | 0.9951 | 0.6164 |
| 9 | F | 0.2490 | 0.3839 | 0.0369 |
| 10 | F | 0.9887 | 0.1157 | 0.8899 |
| 11 | F | 0.9598 | 0.5659 | 0.3815 |
| 12 | F | 0.4388 | 0.9260 | 0.6176 |
| 13 | F | 0.7603 | 0.3574 | 0.0510 |
| 14 | F | 0.7510 | 0.6161 | 0.9631 |
| 15 | F | 0.0113 | 0.8843 | 0.1101 |
| 16 | F | 0.9852 | 0.6235 | 0.8724 |
| 17 | F | 0.5612 | 0.0740 | 0.3824 |
| 18 | F | 0.6025 | 0.5143 | 0.6829 |
| 19 | F | 0.4901 | 0.9581 | 0.1026 |
| 20 | F | 0.3572 | 0.2654 | 0.5358 |
| 21 | F | 0.2397 | 0.6426 | 0.9490 |
| 22 | F | 0.2601 | 0.8110 | 0.5386 |
| 23 | F | 0.6428 | 0.7346 | 0.4642 |
| 24 | F | 0.5169 | 0.5980 | 0.1765 |
| 25 | F | 0.8038 | 0.3746 | 0.5424 |
| 26 | F | 0.2935 | 0.8677 | 0.0252 |
| 27 | F | 0.0148 | 0.3765 | 0.1276 |
| 28 | F | 0.4831 | 0.4020 | 0.8235 |
| 29 | F | 0.0402 | 0.4341 | 0.6185 |
| 30 | F | 0.0959 | 0.0049 | 0.3836 |
| 31 | F | 0.3975 | 0.4857 | 0.3171 |
| 32 | F | 0.5099 | 0.0419 | 0.8974 |
| 33 | Fe | 0.7708 | 0.7430 | 0.1448 |
| 34 | Fe | 0.2292 | 0.2570 | 0.8552 |
| 35 | Fe | 0.7724 | 0.7447 | 0.6499 |
| 36 | Fe | 0.2276 | 0.2553 | 0.3501 |
| 37 | Fe | 0.1303 | 0.1340 | 0.0736 |
| 38 | Fe | 0.5000 | 0.5000 | 0.5000 |
| 39 | Fe | 0.1309 | 0.1310 | 0.5761 |
| 40 | Fe | 0.8697 | 0.8660 | 0.9264 |
| 41 | Fe | 0.5000 | 0.5000 | 0.0000 |
| 42 | Fe | 0.8691 | 0.8690 | 0.4239 |
| 43 | Pd | 0.5417 | 0.9587 | 0.7533 |
| 44 | Pd | 0.9581 | 0.5419 | 0.2473 |
| 45 | Pd | 0.0419 | 0.4581 | 0.7527 |
| 46 | Pd | 0.4583 | 0.0413 | 0.2467 |
| 47 | Pd | 0.0410 | 0.9589 | 0.7531 |
| 48 | Pd | 0.4585 | 0.5409 | 0.2468 |
| 49 | Pd | 0.9590 | 0.0411 | 0.2469 |
| 50 | Pd | 0.5415 | 0.4591 | 0.7532 |

It was repeated 3×3×1 times, which gives 450 atoms and a box 14.4 Å wide at its narrowest. The time step was 2 fs, set by the lightest atom.

### Heating until it flows

Three independent runs began at 100 K and were heated at 20 K/ps at zero pressure, with the cell free to change size and shape. The first run's table has every element. Each row is a mean over 2 ps. An element's order is the projection of its 20 strongest Bragg amplitudes on those of the crystal at rest, Re Σ F(hkl) F₀(hkl)* / Σ |F₀(hkl)|². Vibration lowers it gently, and melting takes it to 0. Its move is the mean squared shift, in Å², of its atoms' mean positions since two rows before. The order counts as lost from where its mean over the atoms stays under 0.25, which sliding layers or turning groups can bring about too. The box flows from where every element's move stays over 1.5 Å².

| T (K) | Enthalpy (meV/atom) | V (Å³/atom) | O order | F order | Fe order | Pd order | Mean order | O move | F move | Fe move | Pd move |
| --- | --- | --- | --- | --- | --- | --- | --- | --- | --- | --- | --- |
| 120 | 0.0 | 14.519 | 1.01 | 0.99 | 0.99 | 1.02 | 0.99 | 0.00 | 0.00 | 0.00 | 0.00 |
| 160 | 10.3 | 14.494 | 1.02 | 0.93 | 0.99 | 1.04 | 0.96 | 0.02 | 0.04 | 0.00 | 0.02 |
| 200 | 19.9 | 14.454 | 1.02 | 0.91 | 0.98 | 1.04 | 0.95 | 0.02 | 0.04 | 0.00 | 0.02 |
| 240 | 29.3 | 14.488 | 1.02 | 0.91 | 0.98 | 1.03 | 0.95 | 0.00 | 0.00 | 0.00 | 0.00 |
| 280 | 41.3 | 14.459 | 1.02 | 0.89 | 0.98 | 1.03 | 0.94 | 0.00 | 0.00 | 0.00 | 0.00 |
| 320 | 52.1 | 14.449 | 1.02 | 0.88 | 0.97 | 1.03 | 0.93 | 0.00 | 0.00 | 0.00 | 0.00 |
| 360 | 62.4 | 14.584 | 1.01 | 0.91 | 0.97 | 1.02 | 0.95 | 0.00 | 0.01 | 0.00 | 0.00 |
| 400 | 74.1 | 14.657 | 1.01 | 0.95 | 0.97 | 1.02 | 0.97 | 0.01 | 0.05 | 0.00 | 0.01 |
| 440 | 84.3 | 14.766 | 1.01 | 0.94 | 0.97 | 1.02 | 0.97 | 0.00 | 0.05 | 0.00 | 0.00 |
| 480 | 91.7 | 14.737 | 1.01 | 0.93 | 0.98 | 1.01 | 0.96 | 0.01 | 0.05 | 0.00 | 0.01 |
| 520 | 101.7 | 14.696 | 1.00 | 0.91 | 0.97 | 1.01 | 0.95 | 0.00 | 0.03 | 0.00 | 0.00 |
| 560 | 116.7 | 14.852 | 1.01 | 0.94 | 0.97 | 1.01 | 0.96 | 0.00 | 0.02 | 0.00 | 0.00 |
| 600 | 126.1 | 14.789 | 1.00 | 0.92 | 0.96 | 1.01 | 0.95 | 0.00 | 0.05 | 0.00 | 0.00 |
| 640 | 132.3 | 14.816 | 0.99 | 0.92 | 0.96 | 1.00 | 0.95 | 0.00 | 0.01 | 0.00 | 0.00 |
| 680 | 146.2 | 14.819 | 0.99 | 0.89 | 0.95 | 0.99 | 0.93 | 0.00 | 0.02 | 0.00 | 0.00 |
| 720 | 161.9 | 14.853 | 0.99 | 0.89 | 0.95 | 0.99 | 0.93 | 0.00 | 0.02 | 0.00 | 0.00 |
| 760 | 171.1 | 14.847 | 0.99 | 0.89 | 0.95 | 1.00 | 0.93 | 0.00 | 0.01 | 0.00 | 0.00 |
| 800 | 178.9 | 14.841 | 0.99 | 0.87 | 0.95 | 0.99 | 0.91 | 0.00 | 0.01 | 0.00 | 0.00 |
| 840 | 197.2 | 14.883 | 0.99 | 0.86 | 0.94 | 0.99 | 0.91 | 0.00 | 0.01 | 0.00 | 0.00 |
| 880 | 204.9 | 14.849 | 0.98 | 0.86 | 0.94 | 0.98 | 0.91 | 0.00 | 0.01 | 0.00 | 0.00 |
| 920 | 213.5 | 14.774 | 0.99 | 0.84 | 0.93 | 0.99 | 0.89 | 0.00 | 0.03 | 0.00 | 0.00 |
| 960 | 225.5 | 14.904 | 0.98 | 0.85 | 0.93 | 0.97 | 0.89 | 0.00 | 0.01 | 0.00 | 0.00 |
| 1000 | 235.9 | 14.806 | 0.98 | 0.81 | 0.92 | 0.97 | 0.87 | 0.00 | 0.02 | 0.00 | 0.00 |
| 1040 | 253.5 | 14.886 | 0.97 | 0.81 | 0.92 | 0.96 | 0.87 | 0.00 | 0.01 | 0.00 | 0.00 |
| 1080 | 258.6 | 14.945 | 0.98 | 0.82 | 0.92 | 0.97 | 0.88 | 0.00 | 0.01 | 0.00 | 0.00 |
| 1120 | 260.9 | 14.892 | 0.97 | 0.81 | 0.92 | 0.96 | 0.87 | 0.00 | 0.02 | 0.00 | 0.00 |
| 1160 | 285.4 | 15.007 | 0.97 | 0.81 | 0.92 | 0.97 | 0.87 | 0.00 | 0.02 | 0.01 | 0.00 |
| 1200 | 298.1 | 14.968 | 0.97 | 0.80 | 0.91 | 0.96 | 0.86 | 0.00 | 0.02 | 0.00 | 0.01 |
| 1240 | 305.9 | 14.954 | 0.96 | 0.77 | 0.91 | 0.95 | 0.84 | 0.01 | 0.03 | 0.01 | 0.01 |
| 1280 | 309.6 | 14.967 | 0.96 | 0.79 | 0.91 | 0.94 | 0.85 | 0.01 | 0.01 | 0.00 | 0.02 |
| 1320 | 323.2 | 14.921 | 0.95 | 0.78 | 0.90 | 0.94 | 0.84 | 0.01 | 0.02 | 0.01 | 0.01 |
| 1360 | 346.6 | 14.999 | 0.95 | 0.75 | 0.89 | 0.94 | 0.82 | 0.01 | 0.02 | 0.00 | 0.02 |
| 1400 | 342.9 | 15.035 | 0.95 | 0.75 | 0.88 | 0.91 | 0.82 | 0.01 | 0.03 | 0.01 | 0.01 |
| 1440 | 371.2 | 15.036 | 0.94 | 0.74 | 0.88 | 0.90 | 0.81 | 0.01 | 0.02 | 0.01 | 0.02 |
| 1480 | 385.9 | 14.995 | 0.91 | 0.70 | 0.85 | 0.86 | 0.77 | 0.01 | 0.06 | 0.02 | 0.03 |
| 1520 | 393.8 | 14.900 | 0.93 | 0.68 | 0.85 | 0.89 | 0.77 | 0.01 | 0.17 | 0.02 | 0.02 |
| 1560 | 409.3 | 14.952 | 0.90 | 0.66 | 0.83 | 0.85 | 0.75 | 0.03 | 0.18 | 0.03 | 0.09 |
| 1600 | 439.3 | 14.920 | 0.87 | 0.64 | 0.80 | 0.77 | 0.71 | 0.06 | 0.18 | 0.09 | 0.49 |
| 1640 | 475.4 | 14.995 | 0.79 | 0.52 | 0.71 | 0.68 | 0.60 | 0.18 | 0.24 | 0.14 | 0.89 |
| 1680 | 519.1 | 15.098 | 0.59 | 0.39 | 0.57 | 0.45 | 0.45 | 0.98 | 1.08 | 0.31 | 1.52 |
| 1720 | 549.3 | 15.362 | 0.35 | 0.19 | 0.31 | 0.25 | 0.23 | 3.45 | 4.35 | 1.57 | 4.02 |
| 1760 | 607.8 | 15.510 | 0.17 | 0.03 | 0.07 | 0.09 | 0.06 | 4.43 | 9.24 | 4.22 | 6.78 |
| 1800 | 635.9 | 15.672 | 0.05 | 0.01 | -0.01 | 0.08 | 0.02 | 8.97 | 12.70 | 7.06 | 11.93 |
| 1840 | 668.2 | 15.935 | -0.01 | 0.00 | 0.00 | 0.04 | 0.01 | 13.87 | 16.58 | 9.22 | 12.73 |
| 1880 | 688.3 | 16.724 | 0.04 | 0.02 | 0.01 | 0.07 | 0.03 | 14.17 | 17.28 | 10.88 | 13.66 |
| 1920 | 706.6 | 17.238 | 0.00 | 0.01 | -0.01 | 0.03 | 0.01 | 13.11 | 21.08 | 14.08 | 15.13 |

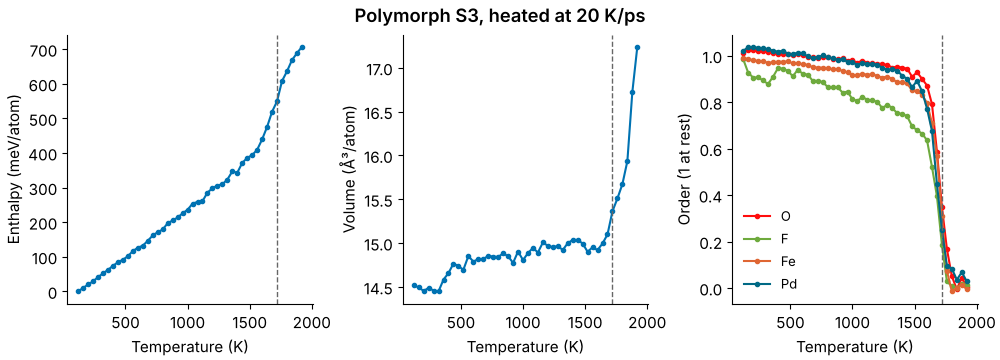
The enthalpy (from the first point), volume and each element's order as polymorph S3 is heated at 20 K/ps in the learned potential. The dashed line, at 1720 K, is where the order's mean over the atoms falls under 0.25 for good.

Heated at 20 K/ps, the crystal lost its order at about 1720 K and flowed from there. A perfect crystal with no surface superheats at this rate, so it would melt below where it flowed.

Another run, with the order's mean over the atoms, and the least move among the elements:

| T (K) | Enthalpy (meV/atom) | V (Å³/atom) | Mean order | Move |
| --- | --- | --- | --- | --- |
| 120 | 0.0 | 14.349 | 0.96 | 0.00 |
| 160 | 11.0 | 14.369 | 0.96 | 0.00 |
| 200 | 19.8 | 14.387 | 0.96 | 0.00 |
| 240 | 30.2 | 14.397 | 0.95 | 0.00 |
| 280 | 39.2 | 14.474 | 0.96 | 0.00 |
| 320 | 50.5 | 14.516 | 0.96 | 0.00 |
| 360 | 62.7 | 14.465 | 0.95 | 0.00 |
| 400 | 72.0 | 14.618 | 0.97 | 0.00 |
| 440 | 84.5 | 14.636 | 0.96 | 0.00 |
| 480 | 94.3 | 14.765 | 0.97 | 0.00 |
| 520 | 108.7 | 14.792 | 0.96 | 0.00 |
| 560 | 115.8 | 14.880 | 0.96 | 0.00 |
| 600 | 127.8 | 14.824 | 0.95 | 0.00 |
| 640 | 134.3 | 14.786 | 0.94 | 0.00 |
| 680 | 146.5 | 14.835 | 0.94 | 0.00 |
| 720 | 162.1 | 14.811 | 0.92 | 0.00 |
| 760 | 173.9 | 14.870 | 0.93 | 0.00 |
| 800 | 179.1 | 14.883 | 0.92 | 0.00 |
| 840 | 195.0 | 14.830 | 0.90 | 0.00 |
| 880 | 205.0 | 14.790 | 0.90 | 0.00 |
| 920 | 213.4 | 14.812 | 0.90 | 0.00 |
| 960 | 222.6 | 14.937 | 0.90 | 0.00 |
| 1000 | 236.9 | 14.917 | 0.90 | 0.00 |
| 1040 | 248.6 | 14.916 | 0.88 | 0.00 |
| 1080 | 261.0 | 14.982 | 0.89 | 0.00 |
| 1120 | 274.0 | 14.998 | 0.88 | 0.00 |
| 1160 | 286.8 | 14.973 | 0.87 | 0.00 |
| 1200 | 303.3 | 14.940 | 0.84 | 0.01 |
| 1240 | 305.1 | 14.998 | 0.85 | 0.00 |
| 1280 | 315.1 | 14.890 | 0.85 | 0.01 |
| 1320 | 347.0 | 15.045 | 0.83 | 0.00 |
| 1360 | 344.4 | 15.110 | 0.83 | 0.00 |
| 1400 | 363.0 | 15.033 | 0.81 | 0.00 |
| 1440 | 374.4 | 15.141 | 0.81 | 0.01 |
| 1480 | 387.8 | 15.023 | 0.80 | 0.01 |
| 1520 | 399.2 | 15.168 | 0.79 | 0.01 |
| 1560 | 414.0 | 15.299 | 0.79 | 0.02 |
| 1600 | 453.4 | 15.313 | 0.74 | 0.05 |
| 1640 | 506.5 | 15.164 | 0.56 | 0.11 |
| 1680 | 557.7 | 15.153 | 0.29 | 0.92 |
| 1720 | 598.4 | 15.442 | 0.04 | 3.51 |
| 1760 | 627.3 | 15.517 | 0.02 | 6.99 |
| 1800 | 647.6 | 16.234 | 0.02 | 10.44 |
| 1840 | 669.8 | 16.772 | 0.02 | 11.75 |
| 1880 | 684.8 | 16.602 | 0.01 | 11.10 |

Another run, with the order's mean over the atoms, and the least move among the elements:

| T (K) | Enthalpy (meV/atom) | V (Å³/atom) | Mean order | Move |
| --- | --- | --- | --- | --- |
| 120 | 0.0 | 14.384 | 0.97 | 0.00 |
| 160 | 10.5 | 14.399 | 0.97 | 0.00 |
| 200 | 20.7 | 14.389 | 0.96 | 0.00 |
| 240 | 30.8 | 14.486 | 0.97 | 0.00 |
| 280 | 42.5 | 14.500 | 0.97 | 0.00 |
| 320 | 52.4 | 14.578 | 0.97 | 0.00 |
| 360 | 63.5 | 14.637 | 0.97 | 0.00 |
| 400 | 73.7 | 14.599 | 0.96 | 0.00 |
| 440 | 85.1 | 14.703 | 0.96 | 0.00 |
| 480 | 97.5 | 14.826 | 0.97 | 0.00 |
| 520 | 106.4 | 14.822 | 0.97 | 0.00 |
| 560 | 118.1 | 14.880 | 0.96 | 0.00 |
| 600 | 126.5 | 14.875 | 0.95 | 0.00 |
| 640 | 138.8 | 14.848 | 0.95 | 0.00 |
| 680 | 152.6 | 14.778 | 0.93 | 0.00 |
| 720 | 166.8 | 14.764 | 0.91 | 0.00 |
| 760 | 175.5 | 14.850 | 0.92 | 0.00 |
| 800 | 179.2 | 14.870 | 0.92 | 0.00 |
| 840 | 192.8 | 14.793 | 0.90 | 0.00 |
| 880 | 205.3 | 14.760 | 0.90 | 0.00 |
| 920 | 221.6 | 14.846 | 0.89 | 0.00 |
| 960 | 219.0 | 14.911 | 0.90 | 0.00 |
| 1000 | 239.0 | 14.898 | 0.89 | 0.00 |
| 1040 | 244.8 | 14.913 | 0.89 | 0.00 |
| 1080 | 260.2 | 14.991 | 0.88 | 0.00 |
| 1120 | 271.7 | 14.910 | 0.88 | 0.00 |
| 1160 | 289.4 | 14.912 | 0.86 | 0.00 |
| 1200 | 293.7 | 14.984 | 0.87 | 0.00 |
| 1240 | 301.6 | 15.013 | 0.86 | 0.00 |
| 1280 | 309.1 | 15.022 | 0.85 | 0.00 |
| 1320 | 325.0 | 15.027 | 0.85 | 0.01 |
| 1360 | 340.8 | 15.037 | 0.84 | 0.00 |
| 1400 | 347.0 | 15.027 | 0.83 | 0.00 |
| 1440 | 374.2 | 15.110 | 0.81 | 0.01 |
| 1480 | 396.0 | 15.149 | 0.78 | 0.02 |
| 1520 | 402.4 | 15.093 | 0.78 | 0.01 |
| 1560 | 417.7 | 15.087 | 0.77 | 0.02 |
| 1600 | 439.7 | 15.142 | 0.73 | 0.02 |
| 1640 | 481.5 | 14.983 | 0.62 | 0.11 |
| 1680 | 537.2 | 14.834 | 0.36 | 0.61 |
| 1720 | 585.5 | 15.266 | 0.12 | 2.71 |
| 1760 | 634.2 | 15.924 | 0.03 | 5.41 |
| 1800 | 655.3 | 16.300 | 0.02 | 7.79 |
| 1840 | 679.4 | 16.028 | 0.01 | 9.21 |
| 1880 | 683.1 | 15.919 | 0.02 | 11.50 |
| 1920 | 709.4 | 16.487 | 0.01 | 16.36 |

Read in the same way, the runs give:

| Run | Order lost (K) | Flows (K) |
| --- | --- | --- |
| 1 | 1720 | 1720 |
| 2 | 1720 | 1720 |
| 3 | 1720 | 1720 |

Over 3 independent heating runs the order was lost at 1720 ± 20 K. That error is the runs' scatter, and leaves out the potential's own. It is the standard error of the mean, or half the step between rows if that is larger.

### The crystal beside its own melt

A second copy of the box was melted, and cooled to 1240 K. That melt and the crystal were each followed there for 8 ps at zero pressure. The enthalpy is from the crystal at rest. Errors are from five blocks, and are doubled, since blocks so short are correlated.

|  | Enthalpy (meV/atom) | V (Å³/atom) |
| --- | --- | --- |
| Crystal | 337.6 ± 7.7 | 14.971 ± 0.047 |
| Melt | 455.9 ± 4.3 | 15.028 ± 0.088 |

So the heat of melting at that temperature is 455.9 − 337.6 = 118 ± 9 meV per atom, and the volume changes by 15.028/14.971 − 1 = 0%. A melt that is thick at that temperature may not have had time to settle, which those errors leave out.

A surface takes away the barrier to melting, so such a melt was stacked on a slab of the crystal 56.0 Å thick, cut across the c axis where that leaves the least dipole. That gave 1350 atoms, 85.6 Å long, with two interfaces of 240 Å². Copies settled for 4 ps at each temperature and then ran for 40 ps at zero pressure. Melting takes up heat and freezing gives it out, so the enthalpy shows which side grows. The table has it in meV per atom, from the mean of each run's first three values.

| Time (ps) | 990 K | 1110 K | 1230 K | 1360 K | 1480 K | 1600 K |
| --- | --- | --- | --- | --- | --- | --- |
| 1 | 0.3 | 5.2 | 1.1 | 3.3 | 0.0 | -10.6 |
| 3 | -1.3 | -1.5 | -0.6 | 0.5 | -2.9 | 1.5 |
| 5 | 0.9 | -3.7 | -0.6 | -3.8 | 2.8 | 9.0 |
| 7 | 0.3 | 1.8 | 0.6 | 3.5 | 4.1 | 22.9 |
| 9 | -4.2 | -0.8 | 9.9 | 3.4 | 16.2 | 27.1 |
| 11 | 0.6 | -4.6 | 10.2 | 12.9 | 6.6 | 28.6 |
| 13 | -6.6 | -10.1 | 5.5 | 4.9 | 16.7 | 33.4 |
| 15 | -3.2 | -9.8 | 8.4 | 2.8 | 18.3 | 29.9 |
| 17 | -5.4 | -9.6 | 5.8 | 3.6 | 31.3 | 37.3 |
| 19 | -2.4 | -8.2 | 7.1 | -0.1 | 42.8 | 43.9 |
| 21 | -3.1 | -10.3 | 13.5 | 6.6 | 51.6 | 53.3 |
| 23 | -7.5 | -7.3 | 11.2 | 7.0 | 49.4 | 43.2 |
| 25 | -6.7 | -9.3 | 3.5 | 6.4 | 46.5 | 41.1 |
| 27 | -2.5 | -8.0 | 10.9 | 17.7 | 51.3 | 46.7 |
| 29 | -4.4 | -8.0 | 3.8 | 18.3 | 68.5 | 36.0 |
| 31 | -10.2 | -6.2 | 4.7 | 11.0 | 61.9 | 44.2 |
| 33 | -9.5 | -5.7 | 12.6 | 11.8 | 72.9 | 37.7 |
| 35 | -10.6 | -12.1 | 10.3 | 15.6 | 68.5 | 38.0 |
| 37 | -11.9 | -9.6 | 15.7 | 28.9 | 74.0 | 35.6 |
| 39 | -11.0 | -11.3 | 12.6 | 27.0 | 57.0 | 34.5 |

The mean of the last three values, over the heat of melting of 118 meV per atom, is the run's rise, which is about the share of the box that melted between those times. It misses what melted sooner, so it can be small in a hot run whose slab has gone. Its error is from the scatter between successive values, taken 1.6 times since they are correlated. The table also gives the share of each element's atoms in the slab that ended within 1.5 Å of where they began, and the share of the melt's atoms within 0.7 Å of the crystal's lattice, carried on beyond its faces, at the start and at the end. A run melts if its rise is over 6% and over twice its error. If instead no element kept 30% of its places, its slab counts as gone, by melting while it settled, provided that a colder run melted. Otherwise it has only left its places, as sliding would do too. It grows if half the melt ends on the lattice, or if the enthalpy fell by 6% and the share on the lattice rose by 10 points, since a cold melt also gives out heat by relaxing.

| T (K) | Rise (%) | O kept (%) | F kept (%) | Fe kept (%) | Pd kept (%) | Melt on the lattice (%) | Verdict |
| --- | --- | --- | --- | --- | --- | --- | --- |
| 990 | -9 ± 3 | 100 | 94 | 97 | 98 | 6 to 8 | steady |
| 1110 | -9 ± 2 | 96 | 91 | 95 | 92 | 4 to 6 | steady |
| 1230 | 11 ± 4 | 78 | 72 | 76 | 59 | 6 to 4 | melts |
| 1360 | 20 ± 5 | 56 | 51 | 68 | 42 | 5 to 4 | melts |
| 1480 | 56 ± 7 | 3 | 3 | 2 | 2 | 5 to 4 | melts |
| 1600 | 30 ± 5 | 0 | 0 | 0 | 1 | 4 to 4 | melts |

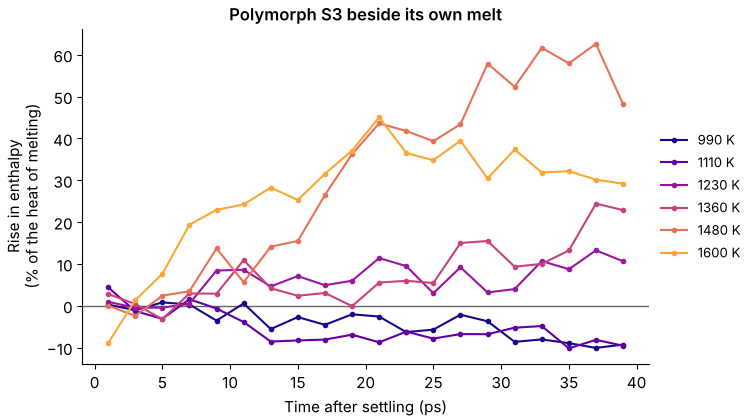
The enthalpy of a box of polymorph S3 and its melt against time, at 6 temperatures, from each run's start and as a share of the heat of melting. A rising line is melting, and a falling one is growth or a relaxing melt. A level line is a slab that neither melts nor grows, or one that has already gone.

Beside its own melt it melted from 1230 K, and at 1110 K did not clearly melt in 40 ps. It was never seen to grow, so the melting point may be well below 1230 K, and below runs in which the slab stood. A complex crystal grows far more slowly than it melts, and a slab this thin can melt a little below the bulk. This is melting to a liquid of the same composition, and a real sample may first split into other compounds, which takes longer than any of these runs.

### Runs at fixed temperatures

Independent runs began from the crystal at rest. Each settled for 10 ps and was measured for 20 ps at zero pressure, and then ran for 20 ps in its mean cell with a weak thermostat, so that the vibrations are undisturbed. The temperatures were chosen from the runs above. The enthalpy is measured from the crystal at rest, and errors are from five blocks.

| T set (K) | T found (K) | Enthalpy (meV/atom) | V (Å³/atom) | a (Å) | b (Å) | c (Å) | α (°) | β (°) | γ (°) |
| --- | --- | --- | --- | --- | --- | --- | --- | --- | --- |
| 300 | 298 | 77.3 ± 0.5 | 14.542 ± 0.023 | 5.417 ± 0.003 | 5.408 ± 0.005 | 28.038 ± 0.040 | 84.76 ± 0.09 | 84.90 ± 0.08 | 62.91 ± 0.08 |
| 500 | 505 | 133.3 ± 1.3 | 14.808 ± 0.013 | 5.418 ± 0.004 | 5.408 ± 0.005 | 28.365 ± 0.034 | 85.03 ± 0.07 | 85.25 ± 0.05 | 63.55 ± 0.05 |
| 700 | 704 | 186.3 ± 1.8 | 14.797 ± 0.016 | 5.423 ± 0.006 | 5.426 ± 0.003 | 28.192 ± 0.038 | 85.11 ± 0.11 | 85.23 ± 0.06 | 63.69 ± 0.12 |
| 925 | 930 | 248.4 ± 1.6 | 14.877 ± 0.017 | 5.424 ± 0.007 | 5.431 ± 0.004 | 28.377 ± 0.026 | 84.99 ± 0.09 | 85.08 ± 0.17 | 63.45 ± 0.08 |
| 1125 | 1132 | 305.5 ± 1.4 | 14.949 ± 0.014 | 5.441 ± 0.007 | 5.439 ± 0.007 | 28.407 ± 0.040 | 85.00 ± 0.19 | 85.15 ± 0.10 | 63.37 ± 0.06 |

A run that is still changing shows a drift. These are successive tenths of each measured stretch, as the enthalpy in meV per atom and V in Å³ per atom.

| Tenth | 300 K | 500 K | 700 K | 925 K | 1125 K |
| --- | --- | --- | --- | --- | --- |
| 1 | 76.9, 14.610 | 131.0, 14.809 | 180.5, 14.846 | 251.1, 14.923 | 307.0, 14.933 |
| 2 | 78.4, 14.622 | 131.3, 14.799 | 179.5, 14.785 | 242.2, 14.931 | 305.2, 14.958 |
| 3 | 79.3, 14.572 | 127.9, 14.779 | 181.3, 14.802 | 243.6, 14.878 | 300.2, 14.864 |
| 4 | 77.1, 14.529 | 133.2, 14.827 | 194.1, 14.833 | 244.2, 14.837 | 300.2, 14.946 |
| 5 | 78.6, 14.505 | 134.0, 14.841 | 194.8, 14.685 | 252.9, 14.826 | 307.4, 15.022 |
| 6 | 77.3, 14.473 | 137.6, 14.877 | 186.4, 14.784 | 251.8, 14.830 | 309.6, 14.939 |
| 7 | 77.4, 14.557 | 130.0, 14.841 | 184.9, 14.756 | 245.1, 14.833 | 304.1, 14.950 |
| 8 | 77.2, 14.564 | 133.8, 14.749 | 186.9, 14.841 | 250.0, 14.957 | 306.6, 14.997 |
| 9 | 76.6, 14.515 | 138.5, 14.757 | 187.3, 14.791 | 257.6, 14.900 | 306.0, 14.924 |
| 10 | 74.2, 14.473 | 135.7, 14.802 | 187.6, 14.849 | 245.3, 14.853 | 309.0, 14.958 |

Straight lines were put through the runs at 300, 500, 700, 925 and 1125 K. They take the two coldest runs, and further ones for as long as the framework stands, no element diffuses and the relaxed frame stays within 3 meV per atom of the coldest's (below). A line's slope is Σ (T − T̄) y / Σ (T − T̄)², where T is the temperature found and Σ (T − T̄)² = 438217 K². With y = ln V, the volume's expansion is 12.511/438217 = 29 ± 8 × 10⁻⁶/K. The same for a, b and c gives 5 ± 2, 8 ± 2 and 13 ± 6 × 10⁻⁶/K. With y the enthalpy in meV, the heat capacity is 119670/438217 = 0.2731 meV/K per atom, or 3.17 ± 0.02 k. The errors are from the blocks' errors, or from the points' scatter about the line where that is larger. These are means over that range with classical nuclei, and a classical harmonic crystal has exactly 3 k.

### Whether it survives

The last frame of each run was relaxed at 0 K, cell and all. A crystal that only vibrated returns to its starting energy, one that gathered defects ends above it, and an end below it is a lower structure or distortion that this box can hold. The framework counts as standing if the order's mean over the atoms is over 0.2 and some element's is over 0.3.

| T (K) | O order | F order | Fe order | Pd order | Mean order | Relaxed energy (meV/atom) | Relaxed V (Å³/atom) | Atoms off their sites |
| --- | --- | --- | --- | --- | --- | --- | --- | --- |
| 300 | 1.00 | 0.94 | 0.98 | 1.00 | 0.97 | -1.0 | 14.203 | 0 |
| 500 | 1.00 | 0.94 | 0.97 | 1.01 | 0.96 | 0.0 | 14.412 | 6 F |
| 700 | 1.00 | 0.89 | 0.95 | 1.01 | 0.93 | 0.3 | 14.480 | 33 F |
| 925 | 0.97 | 0.86 | 0.94 | 0.96 | 0.90 | -0.6 | 14.306 | 66 F |
| 1125 | 0.97 | 0.82 | 0.92 | 0.97 | 0.88 | 0.0 | 14.409 | 63 F |

The framework stood for 50 ps at 300, 500, 700, 925 and 1125 K. That from 300 K ended 1.0 meV per atom below the starting structure, with every atom near a starting site, and 925 K gave a lower state too. That from 700 K ended level with the starting structure, with 33 atoms more than 0.7 Å from any starting site of their element, and 500 and 1125 K gave such a state too. No element's own diffusion was resolved while the framework stood.

### Thermal motion

The atoms' paths were followed over the last 40 ps of each run.

The mean squared displacement of O, in Å²:

| Time (ps) | 300 K | 500 K | 700 K | 925 K | 1125 K |
| --- | --- | --- | --- | --- | --- |
| 0.05 | 0.020 | 0.035 | 0.050 | 0.073 | 0.095 |
| 0.10 | 0.039 | 0.066 | 0.092 | 0.125 | 0.151 |
| 0.15 | 0.041 | 0.071 | 0.103 | 0.147 | 0.180 |
| 0.25 | 0.060 | 0.100 | 0.146 | 0.208 | 0.242 |
| 0.45 | 0.053 | 0.085 | 0.129 | 0.187 | 0.221 |
| 0.75 | 0.046 | 0.078 | 0.112 | 0.163 | 0.187 |
| 1.35 | 0.044 | 0.081 | 0.114 | 0.154 | 0.184 |
| 2.30 | 0.047 | 0.080 | 0.121 | 0.174 | 0.206 |
| 4.00 | 0.043 | 0.080 | 0.118 | 0.168 | 0.197 |
| 6.00 | 0.045 | 0.084 | 0.117 | 0.169 | 0.197 |
| 8.00 | 0.046 | 0.084 | 0.122 | 0.170 | 0.195 |
| 10.00 | 0.045 | 0.085 | 0.128 | 0.169 | 0.210 |
| 12.00 | 0.046 | 0.077 | 0.112 | 0.180 | 0.192 |
| 14.00 | 0.045 | 0.084 | 0.113 | 0.163 | 0.201 |
| 16.00 | 0.052 | 0.088 | 0.105 | 0.182 | 0.194 |

The mean squared displacement of F, in Å²:

| Time (ps) | 300 K | 500 K | 700 K | 925 K | 1125 K |
| --- | --- | --- | --- | --- | --- |
| 0.05 | 0.055 | 0.093 | 0.129 | 0.172 | 0.212 |
| 0.10 | 0.106 | 0.183 | 0.253 | 0.336 | 0.410 |
| 0.15 | 0.118 | 0.208 | 0.292 | 0.390 | 0.476 |
| 0.25 | 0.125 | 0.233 | 0.334 | 0.437 | 0.529 |
| 0.45 | 0.103 | 0.222 | 0.326 | 0.405 | 0.476 |
| 0.75 | 0.106 | 0.226 | 0.337 | 0.383 | 0.459 |
| 1.35 | 0.106 | 0.242 | 0.312 | 0.390 | 0.451 |
| 2.30 | 0.101 | 0.235 | 0.339 | 0.397 | 0.474 |
| 4.00 | 0.099 | 0.242 | 0.324 | 0.386 | 0.455 |
| 6.00 | 0.106 | 0.235 | 0.319 | 0.387 | 0.463 |
| 8.00 | 0.100 | 0.242 | 0.353 | 0.395 | 0.462 |
| 10.00 | 0.104 | 0.243 | 0.308 | 0.389 | 0.465 |
| 12.00 | 0.105 | 0.248 | 0.338 | 0.388 | 0.464 |
| 14.00 | 0.107 | 0.231 | 0.329 | 0.398 | 0.442 |
| 16.00 | 0.102 | 0.241 | 0.314 | 0.377 | 0.467 |

The mean squared displacement of Fe, in Å²:

| Time (ps) | 300 K | 500 K | 700 K | 925 K | 1125 K |
| --- | --- | --- | --- | --- | --- |
| 0.05 | 0.019 | 0.032 | 0.046 | 0.062 | 0.076 |
| 0.10 | 0.032 | 0.053 | 0.078 | 0.105 | 0.134 |
| 0.15 | 0.041 | 0.066 | 0.098 | 0.132 | 0.168 |
| 0.25 | 0.047 | 0.075 | 0.116 | 0.155 | 0.197 |
| 0.45 | 0.036 | 0.058 | 0.106 | 0.129 | 0.170 |
| 0.75 | 0.039 | 0.062 | 0.119 | 0.125 | 0.170 |
| 1.35 | 0.036 | 0.058 | 0.084 | 0.119 | 0.152 |
| 2.30 | 0.035 | 0.059 | 0.114 | 0.127 | 0.171 |
| 4.00 | 0.033 | 0.059 | 0.097 | 0.122 | 0.156 |
| 6.00 | 0.037 | 0.060 | 0.093 | 0.123 | 0.169 |
| 8.00 | 0.035 | 0.063 | 0.118 | 0.131 | 0.162 |
| 10.00 | 0.037 | 0.059 | 0.086 | 0.127 | 0.163 |
| 12.00 | 0.035 | 0.063 | 0.103 | 0.131 | 0.166 |
| 14.00 | 0.037 | 0.058 | 0.104 | 0.133 | 0.153 |
| 16.00 | 0.037 | 0.059 | 0.089 | 0.118 | 0.172 |

The mean squared displacement of Pd, in Å²:

| Time (ps) | 300 K | 500 K | 700 K | 925 K | 1125 K |
| --- | --- | --- | --- | --- | --- |
| 0.05 | 0.014 | 0.024 | 0.033 | 0.045 | 0.053 |
| 0.10 | 0.035 | 0.060 | 0.085 | 0.117 | 0.141 |
| 0.15 | 0.045 | 0.079 | 0.114 | 0.162 | 0.196 |
| 0.25 | 0.047 | 0.083 | 0.126 | 0.188 | 0.228 |
| 0.45 | 0.050 | 0.083 | 0.126 | 0.183 | 0.216 |
| 0.75 | 0.044 | 0.074 | 0.105 | 0.150 | 0.174 |
| 1.35 | 0.039 | 0.075 | 0.103 | 0.141 | 0.172 |
| 2.30 | 0.042 | 0.074 | 0.112 | 0.163 | 0.196 |
| 4.00 | 0.037 | 0.073 | 0.112 | 0.156 | 0.192 |
| 6.00 | 0.040 | 0.073 | 0.110 | 0.156 | 0.188 |
| 8.00 | 0.040 | 0.078 | 0.111 | 0.154 | 0.193 |
| 10.00 | 0.040 | 0.077 | 0.121 | 0.158 | 0.204 |
| 12.00 | 0.041 | 0.068 | 0.110 | 0.152 | 0.185 |
| 14.00 | 0.041 | 0.077 | 0.105 | 0.156 | 0.195 |
| 16.00 | 0.046 | 0.083 | 0.103 | 0.171 | 0.187 |

U is the variance of an atom's position along one direction, for the atoms that kept to one site, with their mean position over each picosecond within 1 Å of it, and B = 8π²U is the thermal factor that diffraction would measure. Their errors are from the scatter among copies of one site, and from how far the run was off its temperature, and are doubled, since the copies don't move independently. The counts and the furthest move compare an atom's mean position in the last picosecond with that in the first, so they leave out vibration and fast turning. D is a sixth of the slope of the mean squared displacement, between a tenth and four tenths of the run. It is resolved if it's over three times its error, from resampling the atoms, and ten atoms went beyond 2 Å, or if it's over twice its error and five went beyond 6 Å. The element then diffuses if two went beyond 6 Å, and otherwise D is an upper limit. Short of that, it changes place if any atom went beyond 2 Å, and strays if over a quarter of its atoms didn't keep to one site. Otherwise it vibrates, off its site if half its atoms ended over 0.5 Å from any.

| T (K) | Element | Atoms | Kept one site | Median from a site (Å) | U (Å²) | B (Å²) | Over 2 Å | Over 6 Å | Furthest (Å) | D (cm²/s) | Verdict |
| --- | --- | --- | --- | --- | --- | --- | --- | --- | --- | --- | --- |
| 300 | O | 36 | 36 | 0.09 | 0.0078 ± 0.0002 | 0.62 ± 0.01 | 0 | 0 | 0.1 | not resolved | vibrates |
| 300 | F | 252 | 252 | 0.11 | 0.0175 ± 0.0003 | 1.38 ± 0.02 | 0 | 0 | 0.2 | not resolved | vibrates |
| 300 | Fe | 90 | 90 | 0.04 | 0.0061 ± 0.0001 | 0.48 ± 0.01 | 0 | 0 | 0.1 | not resolved | vibrates |
| 300 | Pd | 72 | 72 | 0.09 | 0.0069 ± 0.0001 | 0.55 ± 0.01 | 0 | 0 | 0.1 | not resolved | vibrates |
| 500 | O | 36 | 36 | 0.27 | 0.0136 ± 0.0004 | 1.07 ± 0.03 | 0 | 0 | 0.1 | not resolved | vibrates |
| 500 | F | 252 | 252 | 0.32 | 0.0394 ± 0.0009 | 3.11 ± 0.07 | 0 | 0 | 0.3 | not resolved | vibrates |
| 500 | Fe | 90 | 90 | 0.05 | 0.0100 ± 0.0002 | 0.79 ± 0.02 | 0 | 0 | 0.1 | not resolved | vibrates |
| 500 | Pd | 72 | 72 | 0.27 | 0.0124 ± 0.0003 | 0.98 ± 0.02 | 0 | 0 | 0.1 | not resolved | vibrates |
| 700 | O | 36 | 36 | 0.27 | 0.0197 ± 0.0003 | 1.55 ± 0.02 | 0 | 0 | 0.2 | not resolved | vibrates |
| 700 | F | 252 | 252 | 0.35 | 0.0539 ± 0.0006 | 4.26 ± 0.05 | 0 | 0 | 0.5 | not resolved | vibrates |
| 700 | Fe | 90 | 90 | 0.06 | 0.0169 ± 0.0002 | 1.34 ± 0.02 | 0 | 0 | 0.2 | not resolved | vibrates |
| 700 | Pd | 72 | 72 | 0.27 | 0.0181 ± 0.0003 | 1.43 ± 0.02 | 0 | 0 | 0.1 | not resolved | vibrates |
| 925 | O | 36 | 36 | 0.15 | 0.0279 ± 0.0006 | 2.20 ± 0.04 | 0 | 0 | 0.1 | not resolved | vibrates |
| 925 | F | 252 | 252 | 0.27 | 0.0647 ± 0.0007 | 5.11 ± 0.06 | 0 | 0 | 0.3 | not resolved | vibrates |
| 925 | Fe | 90 | 90 | 0.05 | 0.0207 ± 0.0003 | 1.63 ± 0.02 | 0 | 0 | 0.2 | not resolved | vibrates |
| 925 | Pd | 72 | 72 | 0.15 | 0.0261 ± 0.0005 | 2.06 ± 0.04 | 0 | 0 | 0.5 | not resolved | vibrates |
| 1125 | O | 36 | 36 | 0.23 | 0.0327 ± 0.0007 | 2.58 ± 0.05 | 0 | 0 | 0.2 | not resolved | vibrates |
| 1125 | F | 252 | 252 | 0.35 | 0.0769 ± 0.0010 | 6.08 ± 0.08 | 0 | 0 | 0.5 | not resolved | vibrates |
| 1125 | Fe | 90 | 90 | 0.09 | 0.0270 ± 0.0004 | 2.14 ± 0.03 | 0 | 0 | 0.2 | not resolved | vibrates |
| 1125 | Pd | 72 | 72 | 0.23 | 0.0312 ± 0.0009 | 2.47 ± 0.07 | 0 | 0 | 0.3 | not resolved | vibrates |

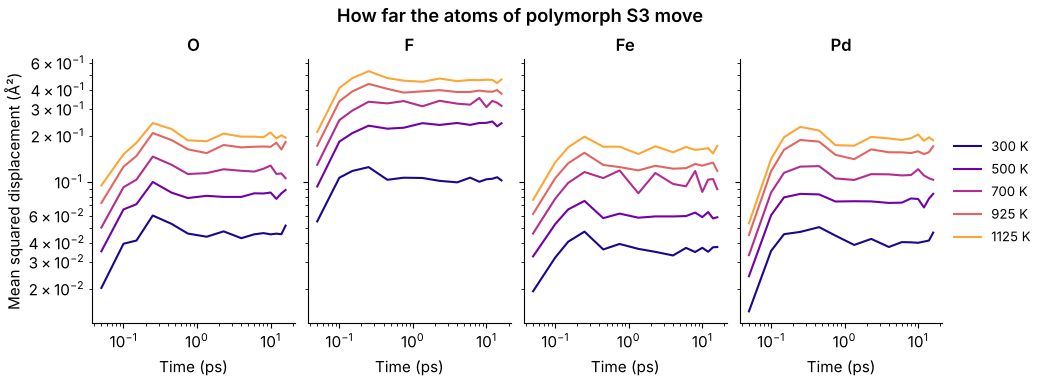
Each element's mean squared displacement against time in polymorph S3, with no defects put in. A level line is bounded motion, such as vibration or a group's turning, and one that keeps rising is hopping, diffusion or the sliding of layers or chains.

### Radial distributions

g(r) is the density of one element's atoms at a distance r from another's, over their mean density. It was gathered in the mean cell in steps of 0.05 Å, and is printed in steps of 0.1 Å from the first that isn't empty.

At 300 K:

| r (Å) | O–O | O–F | O–Fe | O–Pd | F–F | F–Fe | F–Pd | Fe–Fe | Fe–Pd | Pd–Pd |
| --- | --- | --- | --- | --- | --- | --- | --- | --- | --- | --- |
| 1.75 | 0 | 0 | 0.30 | 0 | 0 | 0.23 | 0 | 0 | 0 | 0 |
| 1.85 | 0 | 0 | 8.95 | 0.47 | 0 | 8.51 | 0.03 | 0 | 0 | 0 |
| 1.95 | 0 | 0 | 6.46 | 22.04 | 0 | 15.97 | 1.33 | 0 | 0 | 0 |
| 2.05 | 0 | 0 | 0.40 | 27.89 | 0 | 3.73 | 1.13 | 0 | 0 | 0 |
| 2.15 | 0 | 0 | 0.01 | 3.02 | 0 | 0.26 | 0.09 | 0 | 0 | 0 |
| 2.25 | 0 | 0 | 0 | 0.05 | 0 | 0.01 | 0 | 0 | 0 | 0 |
| 2.35 | 0 | 0 | 0 | 0 | 0.05 | 0 | 0 | 0 | 0 | 0 |
| 2.45 | 0 | 0.03 | 0 | 0 | 0.47 | 0 | 0 | 0 | 0 | 0.05 |
| 2.55 | 0 | 0.33 | 0 | 0 | 2.25 | 0 | 0 | 0 | 0 | 2.13 |
| 2.65 | 0 | 1.40 | 0 | 0 | 4.81 | 0 | 0 | 0 | 0 | 17.15 |
| 2.75 | 0 | 2.00 | 0 | 0 | 5.22 | 0 | 0 | 0 | 0 | 23.80 |
| 2.85 | 0 | 1.26 | 0 | 0 | 3.12 | 0 | 0.07 | 0 | 0.05 | 11.28 |
| 2.95 | 0 | 0.39 | 0 | 0.03 | 1.33 | 0 | 0.25 | 0 | 0.29 | 2.91 |
| 3.05 | 0 | 0.18 | 0 | 0.32 | 0.69 | 0 | 0.57 | 0 | 0.93 | 0.26 |
| 3.15 | 0 | 0.60 | 0 | 1.72 | 0.59 | 0 | 0.76 | 0 | 1.40 | 0.01 |
| 3.25 | 0 | 1.48 | 0 | 3.33 | 0.62 | 0.02 | 0.61 | 0 | 1.49 | 0 |
| 3.35 | 0 | 1.77 | 0 | 3.82 | 0.54 | 0.05 | 0.66 | 0 | 1.18 | 0 |
| 3.45 | 0 | 1.42 | 0 | 4.71 | 0.47 | 0.12 | 0.94 | 0.04 | 0.85 | 0 |
| 3.55 | 0 | 0.94 | 0 | 3.51 | 0.39 | 0.20 | 1.17 | 0.60 | 1.14 | 0 |
| 3.65 | 0 | 0.63 | 0 | 1.17 | 0.37 | 0.33 | 0.95 | 2.69 | 0.57 | 0 |
| 3.75 | 0.01 | 0.47 | 0 | 0.16 | 0.73 | 0.62 | 0.60 | 7.94 | 0.58 | 0 |
| 3.85 | 1.06 | 0.37 | 0 | 0.02 | 1.52 | 1.24 | 0.52 | 7.01 | 1.04 | 0 |
| 3.95 | 9.21 | 0.30 | 0 | 0.01 | 1.36 | 2.11 | 0.52 | 1.15 | 0.33 | 0 |
| 4.05 | 12.05 | 0.21 | 0.06 | 0.13 | 0.94 | 2.76 | 0.62 | 0.02 | 0.04 | 0 |
| 4.15 | 3.96 | 0.20 | 0.30 | 1.26 | 0.95 | 2.85 | 0.71 | 0 | 0.08 | 0 |
| 4.25 | 0.47 | 0.37 | 0.92 | 4.93 | 1.05 | 2.68 | 0.67 | 0 | 0.28 | 0 |
| 4.35 | 0 | 0.73 | 1.13 | 7.75 | 1.13 | 2.59 | 0.65 | 0 | 0.49 | 0.02 |
| 4.45 | 0 | 1.10 | 0.59 | 5.52 | 1.16 | 2.37 | 0.63 | 0 | 0.64 | 0.46 |
| 4.55 | 0 | 1.33 | 0.26 | 2.45 | 1.14 | 1.61 | 0.64 | 0 | 0.88 | 2.42 |
| 4.65 | 0 | 1.22 | 0.53 | 0.57 | 1.12 | 0.88 | 0.68 | 0.01 | 1.08 | 3.93 |
| 4.75 | 0 | 0.88 | 1.27 | 0.09 | 1.10 | 0.43 | 0.78 | 0.11 | 1.08 | 4.83 |
| 4.85 | 0 | 0.58 | 1.90 | 0 | 1.03 | 0.28 | 0.87 | 0.41 | 1.23 | 5.06 |
| 4.95 | 0.01 | 0.41 | 2.20 | 0 | 0.93 | 0.28 | 0.90 | 0.84 | 1.14 | 2.15 |
| 5.05 | 0.09 | 0.32 | 2.57 | 0 | 0.91 | 0.39 | 0.98 | 0.97 | 0.77 | 0.33 |
| 5.15 | 0.57 | 0.40 | 2.63 | 0 | 1.03 | 0.55 | 1.02 | 1.19 | 0.62 | 0.06 |
| 5.25 | 2.53 | 0.66 | 1.68 | 0 | 1.28 | 0.73 | 1.06 | 2.60 | 1.04 | 0.89 |
| 5.35 | 6.31 | 0.96 | 0.69 | 0.03 | 1.51 | 0.93 | 1.12 | 4.35 | 1.49 | 3.43 |
| 5.45 | 7.04 | 1.14 | 0.22 | 0.40 | 1.53 | 1.12 | 0.93 | 3.80 | 1.33 | 4.30 |
| 5.55 | 5.38 | 1.17 | 0.25 | 1.24 | 1.40 | 1.41 | 0.73 | 2.26 | 0.99 | 2.45 |
| 5.65 | 3.88 | 1.06 | 0.48 | 1.83 | 1.27 | 1.99 | 0.60 | 1.59 | 0.95 | 1.94 |
| 5.75 | 2.08 | 0.89 | 0.98 | 1.65 | 1.12 | 2.09 | 0.64 | 0.85 | 1.20 | 1.09 |
| 5.85 | 0.72 | 0.85 | 1.09 | 2.12 | 0.92 | 1.41 | 0.82 | 0.24 | 1.27 | 0.23 |
| 5.95 | 0.19 | 0.86 | 0.70 | 2.68 | 0.81 | 0.98 | 1.05 | 0.08 | 0.96 | 0.02 |

At 500 K:

| r (Å) | O–O | O–F | O–Fe | O–Pd | F–F | F–Fe | F–Pd | Fe–Fe | Fe–Pd | Pd–Pd |
| --- | --- | --- | --- | --- | --- | --- | --- | --- | --- | --- |
| 1.75 | 0 | 0 | 0.73 | 0.03 | 0 | 0.64 | 0 | 0 | 0 | 0 |
| 1.85 | 0 | 0 | 8.22 | 1.59 | 0 | 9.42 | 0.12 | 0 | 0 | 0 |
| 1.95 | 0 | 0 | 6.31 | 21.84 | 0 | 13.43 | 1.13 | 0 | 0 | 0 |
| 2.05 | 0 | 0 | 1.03 | 25.24 | 0 | 4.80 | 1.13 | 0 | 0 | 0 |
| 2.15 | 0 | 0 | 0.05 | 5.12 | 0 | 0.74 | 0.21 | 0 | 0 | 0 |
| 2.25 | 0 | 0 | 0 | 0.44 | 0.03 | 0.09 | 0.02 | 0 | 0 | 0 |
| 2.35 | 0 | 0.03 | 0 | 0.04 | 0.20 | 0.01 | 0 | 0 | 0 | 0 |
| 2.45 | 0 | 0.12 | 0 | 0.01 | 0.96 | 0 | 0 | 0 | 0 | 0.25 |
| 2.55 | 0 | 0.60 | 0 | 0 | 2.65 | 0 | 0 | 0 | 0 | 4.27 |
| 2.65 | 0 | 1.37 | 0 | 0 | 4.13 | 0 | 0 | 0 | 0 | 16.55 |
| 2.75 | 0 | 1.66 | 0 | 0 | 4.39 | 0 | 0.02 | 0 | 0 | 18.90 |
| 2.85 | 0 | 1.14 | 0 | 0.02 | 3.05 | 0 | 0.11 | 0 | 0.02 | 11.86 |
| 2.95 | 0 | 0.59 | 0 | 0.17 | 1.68 | 0 | 0.33 | 0 | 0.16 | 4.85 |
| 3.05 | 0 | 0.44 | 0 | 0.83 | 0.82 | 0 | 0.51 | 0 | 0.63 | 1.36 |
| 3.15 | 0 | 0.82 | 0 | 2.15 | 0.49 | 0 | 0.67 | 0 | 1.43 | 0.22 |
| 3.25 | 0 | 1.27 | 0 | 2.92 | 0.41 | 0.01 | 0.67 | 0 | 1.86 | 0.02 |
| 3.35 | 0 | 1.46 | 0 | 3.33 | 0.41 | 0.03 | 0.64 | 0 | 1.26 | 0 |
| 3.45 | 0 | 1.28 | 0 | 3.64 | 0.43 | 0.07 | 0.81 | 0.04 | 0.81 | 0 |
| 3.55 | 0 | 0.88 | 0 | 3.39 | 0.49 | 0.11 | 0.92 | 0.38 | 0.98 | 0 |
| 3.65 | 0 | 0.56 | 0 | 1.88 | 0.57 | 0.24 | 0.90 | 2.13 | 0.72 | 0 |
| 3.75 | 0.15 | 0.43 | 0 | 0.62 | 1.00 | 0.45 | 0.72 | 6.72 | 0.76 | 0 |
| 3.85 | 1.97 | 0.34 | 0 | 0.13 | 1.47 | 0.87 | 0.58 | 7.16 | 0.84 | 0 |
| 3.95 | 8.84 | 0.30 | 0.01 | 0.07 | 1.35 | 1.57 | 0.53 | 2.68 | 0.40 | 0 |
| 4.05 | 10.59 | 0.34 | 0.07 | 0.43 | 0.98 | 2.37 | 0.52 | 0.37 | 0.08 | 0 |
| 4.15 | 4.45 | 0.41 | 0.21 | 1.91 | 0.84 | 3.13 | 0.61 | 0.02 | 0.04 | 0 |
| 4.25 | 1.06 | 0.55 | 0.56 | 4.58 | 0.89 | 3.46 | 0.75 | 0 | 0.12 | 0.02 |
| 4.35 | 0.12 | 0.76 | 0.91 | 6.12 | 0.98 | 3.18 | 0.79 | 0 | 0.36 | 0.20 |
| 4.45 | 0.03 | 0.91 | 0.82 | 5.08 | 1.13 | 2.45 | 0.75 | 0 | 0.60 | 1.03 |
| 4.55 | 0.01 | 0.93 | 0.45 | 3.14 | 1.22 | 1.60 | 0.72 | 0 | 0.97 | 2.38 |
| 4.65 | 0 | 0.83 | 0.39 | 1.28 | 1.31 | 0.90 | 0.74 | 0.02 | 1.12 | 3.21 |
| 4.75 | 0 | 0.68 | 0.76 | 0.33 | 1.29 | 0.49 | 0.83 | 0.12 | 1.10 | 4.04 |
| 4.85 | 0 | 0.60 | 1.60 | 0.06 | 1.21 | 0.31 | 0.94 | 0.30 | 1.00 | 4.19 |
| 4.95 | 0.04 | 0.66 | 2.56 | 0.02 | 1.11 | 0.25 | 0.98 | 0.64 | 0.91 | 2.94 |
| 5.05 | 0.34 | 0.77 | 2.95 | 0 | 1.04 | 0.34 | 0.94 | 0.90 | 0.93 | 1.23 |
| 5.15 | 1.30 | 0.88 | 2.72 | 0 | 1.04 | 0.47 | 0.94 | 1.28 | 1.02 | 0.45 |
| 5.25 | 3.06 | 0.96 | 1.83 | 0.04 | 1.14 | 0.62 | 0.93 | 2.38 | 1.20 | 1.37 |
| 5.35 | 5.07 | 0.91 | 0.78 | 0.26 | 1.24 | 0.80 | 0.94 | 3.74 | 1.30 | 3.08 |
| 5.45 | 6.06 | 0.95 | 0.25 | 0.68 | 1.20 | 0.95 | 0.81 | 3.83 | 1.21 | 3.49 |
| 5.55 | 4.83 | 0.93 | 0.11 | 1.27 | 1.13 | 1.21 | 0.65 | 2.50 | 1.04 | 2.42 |
| 5.65 | 3.58 | 0.87 | 0.30 | 1.51 | 1.04 | 1.72 | 0.58 | 1.72 | 1.02 | 1.66 |
| 5.75 | 2.50 | 0.79 | 0.75 | 1.50 | 1.01 | 2.03 | 0.64 | 1.14 | 1.19 | 1.33 |
| 5.85 | 1.39 | 0.77 | 1.05 | 1.79 | 1.04 | 1.77 | 0.84 | 0.56 | 1.23 | 0.73 |
| 5.95 | 0.71 | 0.76 | 1.17 | 2.13 | 1.11 | 1.36 | 1.06 | 0.22 | 0.93 | 0.21 |

At 700 K:

| r (Å) | O–O | O–F | O–Fe | O–Pd | F–F | F–Fe | F–Pd | Fe–Fe | Fe–Pd | Pd–Pd |
| --- | --- | --- | --- | --- | --- | --- | --- | --- | --- | --- |
| 1.65 | 0 | 0 | 0.01 | 0 | 0 | 0 | 0 | 0 | 0 | 0 |
| 1.75 | 0 | 0 | 1.38 | 0.01 | 0 | 1.16 | 0 | 0 | 0 | 0 |
| 1.85 | 0 | 0 | 7.22 | 2.47 | 0 | 9.09 | 0.16 | 0 | 0 | 0 |
| 1.95 | 0 | 0 | 6.20 | 20.55 | 0 | 11.87 | 1.01 | 0 | 0 | 0 |
| 2.05 | 0 | 0 | 1.33 | 23.34 | 0 | 5.35 | 1.03 | 0 | 0 | 0 |
| 2.15 | 0 | 0 | 0.14 | 6.82 | 0 | 1.23 | 0.31 | 0 | 0 | 0 |
| 2.25 | 0 | 0 | 0.01 | 0.81 | 0.06 | 0.21 | 0.05 | 0 | 0 | 0 |
| 2.35 | 0 | 0.05 | 0 | 0.07 | 0.38 | 0.04 | 0.01 | 0 | 0 | 0 |
| 2.45 | 0 | 0.21 | 0 | 0.01 | 1.29 | 0.01 | 0 | 0 | 0 | 0.57 |
| 2.55 | 0 | 0.71 | 0 | 0 | 2.64 | 0 | 0 | 0 | 0 | 5.48 |
| 2.65 | 0 | 1.19 | 0 | 0 | 3.67 | 0 | 0.02 | 0 | 0 | 14.23 |
| 2.75 | 0 | 1.45 | 0 | 0 | 3.86 | 0 | 0.06 | 0 | 0.02 | 17.76 |
| 2.85 | 0 | 1.13 | 0 | 0.06 | 2.95 | 0 | 0.14 | 0 | 0.07 | 11.41 |
| 2.95 | 0 | 0.72 | 0 | 0.33 | 1.81 | 0 | 0.31 | 0 | 0.28 | 5.68 |
| 3.05 | 0 | 0.70 | 0 | 1.05 | 1.05 | 0.01 | 0.49 | 0 | 0.75 | 2.06 |
| 3.15 | 0 | 0.93 | 0 | 1.82 | 0.65 | 0.01 | 0.62 | 0 | 1.35 | 0.57 |
| 3.25 | 0 | 1.25 | 0 | 2.75 | 0.50 | 0.02 | 0.65 | 0 | 1.55 | 0.11 |
| 3.35 | 0 | 1.23 | 0 | 3.18 | 0.45 | 0.05 | 0.76 | 0.02 | 1.25 | 0.02 |
| 3.45 | 0 | 1.05 | 0 | 3.57 | 0.45 | 0.10 | 0.81 | 0.11 | 0.98 | 0.01 |
| 3.55 | 0 | 0.86 | 0 | 3.01 | 0.49 | 0.18 | 0.89 | 0.66 | 0.89 | 0 |
| 3.65 | 0 | 0.64 | 0 | 2.04 | 0.63 | 0.32 | 0.86 | 2.69 | 0.75 | 0 |
| 3.75 | 0.17 | 0.49 | 0 | 0.82 | 0.98 | 0.63 | 0.74 | 6.04 | 0.80 | 0 |
| 3.85 | 2.24 | 0.38 | 0 | 0.34 | 1.36 | 1.06 | 0.65 | 6.24 | 0.75 | 0 |
| 3.95 | 8.38 | 0.35 | 0.01 | 0.20 | 1.32 | 1.64 | 0.57 | 2.98 | 0.40 | 0 |
| 4.05 | 9.98 | 0.36 | 0.10 | 0.62 | 1.06 | 2.35 | 0.55 | 0.69 | 0.14 | 0 |
| 4.15 | 4.52 | 0.42 | 0.32 | 2.13 | 0.89 | 2.82 | 0.66 | 0.09 | 0.09 | 0.01 |
| 4.25 | 1.48 | 0.57 | 0.68 | 4.20 | 0.92 | 3.07 | 0.72 | 0 | 0.18 | 0.06 |
| 4.35 | 0.27 | 0.74 | 0.78 | 5.30 | 1.01 | 2.87 | 0.74 | 0 | 0.38 | 0.32 |
| 4.45 | 0.08 | 0.83 | 0.70 | 4.77 | 1.10 | 2.35 | 0.74 | 0.01 | 0.60 | 1.14 |
| 4.55 | 0.01 | 0.89 | 0.47 | 3.21 | 1.18 | 1.64 | 0.73 | 0.02 | 0.92 | 2.18 |
| 4.65 | 0 | 0.83 | 0.57 | 1.61 | 1.22 | 1.06 | 0.77 | 0.07 | 1.00 | 3.02 |
| 4.75 | 0.01 | 0.76 | 0.92 | 0.67 | 1.22 | 0.64 | 0.86 | 0.21 | 1.08 | 3.59 |
| 4.85 | 0.01 | 0.70 | 1.65 | 0.20 | 1.15 | 0.43 | 0.94 | 0.40 | 1.14 | 3.76 |
| 4.95 | 0.11 | 0.73 | 2.39 | 0.04 | 1.12 | 0.38 | 0.95 | 0.69 | 0.95 | 2.98 |
| 5.05 | 0.54 | 0.82 | 2.72 | 0.01 | 1.07 | 0.45 | 0.88 | 0.96 | 0.94 | 1.65 |
| 5.15 | 1.42 | 0.86 | 2.47 | 0.02 | 1.11 | 0.52 | 0.89 | 1.43 | 1.05 | 0.92 |
| 5.25 | 2.92 | 0.90 | 1.76 | 0.10 | 1.14 | 0.63 | 0.90 | 2.39 | 1.15 | 1.51 |
| 5.35 | 4.63 | 0.93 | 0.90 | 0.34 | 1.18 | 0.77 | 0.90 | 3.30 | 1.27 | 2.63 |
| 5.45 | 5.25 | 0.94 | 0.39 | 0.71 | 1.16 | 0.93 | 0.81 | 3.24 | 1.16 | 3.16 |
| 5.55 | 4.60 | 0.91 | 0.23 | 1.09 | 1.11 | 1.24 | 0.72 | 2.54 | 1.08 | 2.45 |
| 5.65 | 3.64 | 0.82 | 0.35 | 1.34 | 1.08 | 1.63 | 0.67 | 1.72 | 1.10 | 1.72 |
| 5.75 | 2.71 | 0.79 | 0.72 | 1.51 | 1.07 | 1.84 | 0.71 | 1.19 | 1.12 | 1.30 |
| 5.85 | 1.61 | 0.76 | 1.07 | 1.74 | 1.06 | 1.64 | 0.89 | 0.74 | 1.14 | 0.85 |
| 5.95 | 0.88 | 0.81 | 1.01 | 1.86 | 1.09 | 1.31 | 1.04 | 0.44 | 0.93 | 0.40 |

At 925 K:

| r (Å) | O–O | O–F | O–Fe | O–Pd | F–F | F–Fe | F–Pd | Fe–Fe | Fe–Pd | Pd–Pd |
| --- | --- | --- | --- | --- | --- | --- | --- | --- | --- | --- |
| 1.65 | 0 | 0 | 0.01 | 0 | 0 | 0.04 | 0 | 0 | 0 | 0 |
| 1.75 | 0 | 0 | 1.40 | 0.04 | 0 | 1.70 | 0 | 0 | 0 | 0 |
| 1.85 | 0 | 0 | 6.23 | 3.16 | 0 | 8.79 | 0.19 | 0 | 0 | 0 |
| 1.95 | 0 | 0 | 6.10 | 19.43 | 0 | 10.42 | 0.98 | 0 | 0 | 0 |
| 2.05 | 0 | 0 | 2.01 | 20.83 | 0 | 5.54 | 0.88 | 0 | 0 | 0 |
| 2.15 | 0 | 0 | 0.34 | 7.89 | 0.02 | 1.81 | 0.35 | 0 | 0 | 0 |
| 2.25 | 0 | 0.01 | 0.05 | 1.97 | 0.16 | 0.48 | 0.13 | 0 | 0 | 0 |
| 2.35 | 0 | 0.09 | 0.01 | 0.42 | 0.57 | 0.10 | 0.03 | 0 | 0 | 0.10 |
| 2.45 | 0 | 0.31 | 0 | 0.11 | 1.44 | 0.04 | 0.01 | 0 | 0 | 1.34 |
| 2.55 | 0 | 0.71 | 0 | 0.01 | 2.57 | 0.01 | 0.01 | 0 | 0 | 6.49 |
| 2.65 | 0 | 1.13 | 0 | 0.02 | 3.33 | 0 | 0.04 | 0 | 0.01 | 14.04 |
| 2.75 | 0 | 1.32 | 0 | 0.03 | 3.39 | 0 | 0.11 | 0 | 0.02 | 15.40 |
| 2.85 | 0 | 1.09 | 0 | 0.13 | 2.78 | 0 | 0.19 | 0 | 0.14 | 10.86 |
| 2.95 | 0 | 0.88 | 0 | 0.44 | 2.00 | 0 | 0.33 | 0 | 0.26 | 6.13 |
| 3.05 | 0 | 0.79 | 0 | 1.08 | 1.27 | 0.01 | 0.48 | 0 | 0.60 | 2.61 |
| 3.15 | 0 | 1.02 | 0 | 1.95 | 0.79 | 0.02 | 0.59 | 0 | 1.21 | 0.87 |
| 3.25 | 0 | 1.10 | 0 | 2.68 | 0.58 | 0.03 | 0.65 | 0.01 | 1.38 | 0.26 |
| 3.35 | 0 | 1.07 | 0 | 3.20 | 0.47 | 0.06 | 0.75 | 0.03 | 1.29 | 0.07 |
| 3.45 | 0 | 1.05 | 0 | 3.18 | 0.50 | 0.11 | 0.74 | 0.17 | 1.10 | 0.01 |
| 3.55 | 0 | 0.89 | 0 | 2.77 | 0.51 | 0.23 | 0.82 | 0.95 | 0.86 | 0.01 |
| 3.65 | 0.01 | 0.66 | 0 | 1.79 | 0.62 | 0.41 | 0.80 | 2.81 | 0.81 | 0 |
| 3.75 | 0.37 | 0.50 | 0 | 1.11 | 0.97 | 0.72 | 0.71 | 5.52 | 0.77 | 0 |
| 3.85 | 2.80 | 0.41 | 0.01 | 0.57 | 1.24 | 1.15 | 0.64 | 5.53 | 0.72 | 0 |
| 3.95 | 7.28 | 0.39 | 0.08 | 0.48 | 1.28 | 1.68 | 0.62 | 3.18 | 0.49 | 0 |
| 4.05 | 7.95 | 0.40 | 0.13 | 1.01 | 1.09 | 2.23 | 0.60 | 1.07 | 0.23 | 0.01 |
| 4.15 | 5.30 | 0.48 | 0.35 | 2.36 | 0.96 | 2.63 | 0.65 | 0.26 | 0.15 | 0.02 |
| 4.25 | 2.30 | 0.55 | 0.54 | 3.90 | 0.96 | 2.82 | 0.70 | 0.05 | 0.21 | 0.15 |
| 4.35 | 0.79 | 0.67 | 0.71 | 4.71 | 1.00 | 2.69 | 0.72 | 0.01 | 0.39 | 0.44 |
| 4.45 | 0.20 | 0.80 | 0.70 | 4.37 | 1.07 | 2.21 | 0.78 | 0.01 | 0.59 | 1.23 |
| 4.55 | 0.06 | 0.79 | 0.64 | 3.08 | 1.15 | 1.72 | 0.76 | 0.03 | 0.84 | 2.19 |
| 4.65 | 0.02 | 0.78 | 0.70 | 1.83 | 1.17 | 1.20 | 0.80 | 0.09 | 0.97 | 3.14 |
| 4.75 | 0.04 | 0.78 | 0.93 | 0.82 | 1.20 | 0.79 | 0.86 | 0.18 | 1.07 | 3.67 |
| 4.85 | 0.11 | 0.79 | 1.45 | 0.36 | 1.13 | 0.55 | 0.90 | 0.41 | 1.05 | 3.36 |
| 4.95 | 0.33 | 0.77 | 2.13 | 0.17 | 1.13 | 0.43 | 0.89 | 0.59 | 1.00 | 2.54 |
| 5.05 | 0.85 | 0.80 | 2.42 | 0.05 | 1.13 | 0.45 | 0.92 | 1.03 | 1.00 | 1.69 |
| 5.15 | 1.74 | 0.85 | 2.35 | 0.07 | 1.12 | 0.49 | 0.89 | 1.66 | 1.01 | 1.41 |
| 5.25 | 2.97 | 0.89 | 1.89 | 0.17 | 1.15 | 0.64 | 0.88 | 2.35 | 1.12 | 1.74 |
| 5.35 | 4.40 | 0.89 | 1.13 | 0.37 | 1.17 | 0.77 | 0.86 | 3.01 | 1.18 | 2.48 |
| 5.45 | 4.60 | 0.91 | 0.61 | 0.69 | 1.16 | 0.99 | 0.82 | 3.07 | 1.14 | 2.84 |
| 5.55 | 4.46 | 0.90 | 0.34 | 1.03 | 1.12 | 1.25 | 0.75 | 2.57 | 1.11 | 2.55 |
| 5.65 | 3.44 | 0.87 | 0.42 | 1.35 | 1.08 | 1.59 | 0.74 | 1.86 | 1.11 | 1.90 |
| 5.75 | 2.53 | 0.83 | 0.70 | 1.55 | 1.06 | 1.73 | 0.79 | 1.23 | 1.11 | 1.21 |
| 5.85 | 1.72 | 0.81 | 0.92 | 1.78 | 1.05 | 1.60 | 0.90 | 0.79 | 1.07 | 0.75 |
| 5.95 | 1.05 | 0.84 | 1.04 | 1.81 | 1.07 | 1.31 | 0.96 | 0.47 | 0.92 | 0.42 |

At 1125 K:

| r (Å) | O–O | O–F | O–Fe | O–Pd | F–F | F–Fe | F–Pd | Fe–Fe | Fe–Pd | Pd–Pd |
| --- | --- | --- | --- | --- | --- | --- | --- | --- | --- | --- |
| 1.65 | 0 | 0 | 0.07 | 0 | 0 | 0.09 | 0 | 0 | 0 | 0 |
| 1.75 | 0 | 0 | 1.86 | 0.11 | 0 | 2.28 | 0.01 | 0 | 0 | 0 |
| 1.85 | 0 | 0 | 6.16 | 4.57 | 0 | 8.32 | 0.28 | 0 | 0 | 0 |
| 1.95 | 0 | 0 | 5.41 | 18.52 | 0 | 9.60 | 0.87 | 0 | 0 | 0 |
| 2.05 | 0 | 0 | 2.06 | 18.46 | 0 | 5.28 | 0.82 | 0 | 0 | 0 |
| 2.15 | 0 | 0 | 0.53 | 8.29 | 0.03 | 2.20 | 0.37 | 0 | 0 | 0 |
| 2.25 | 0 | 0.02 | 0.15 | 2.69 | 0.22 | 0.74 | 0.14 | 0 | 0 | 0 |
| 2.35 | 0 | 0.13 | 0.02 | 0.88 | 0.71 | 0.25 | 0.06 | 0 | 0 | 0.16 |
| 2.45 | 0 | 0.35 | 0.01 | 0.17 | 1.56 | 0.07 | 0.02 | 0 | 0 | 1.74 |
| 2.55 | 0 | 0.78 | 0 | 0.08 | 2.49 | 0.03 | 0.03 | 0 | 0 | 6.95 |
| 2.65 | 0 | 1.06 | 0 | 0.06 | 3.07 | 0.01 | 0.08 | 0 | 0.01 | 12.89 |
| 2.75 | 0 | 1.16 | 0 | 0.08 | 3.11 | 0.01 | 0.13 | 0 | 0.06 | 14.35 |
| 2.85 | 0 | 1.12 | 0 | 0.25 | 2.66 | 0.01 | 0.23 | 0 | 0.14 | 10.62 |
| 2.95 | 0 | 0.98 | 0 | 0.49 | 2.02 | 0.01 | 0.35 | 0 | 0.36 | 6.63 |
| 3.05 | 0 | 0.90 | 0 | 1.16 | 1.42 | 0.01 | 0.47 | 0 | 0.67 | 2.96 |
| 3.15 | 0 | 0.93 | 0 | 2.13 | 0.94 | 0.02 | 0.56 | 0 | 1.01 | 1.18 |
| 3.25 | 0 | 1.03 | 0 | 2.52 | 0.65 | 0.04 | 0.67 | 0.01 | 1.25 | 0.44 |
| 3.35 | 0 | 1.09 | 0 | 2.89 | 0.53 | 0.08 | 0.71 | 0.07 | 1.24 | 0.14 |
| 3.45 | 0 | 1.04 | 0 | 2.95 | 0.48 | 0.14 | 0.76 | 0.25 | 1.07 | 0.05 |
| 3.55 | 0 | 0.78 | 0 | 2.64 | 0.55 | 0.29 | 0.76 | 0.99 | 0.98 | 0.02 |
| 3.65 | 0.05 | 0.67 | 0 | 1.89 | 0.68 | 0.43 | 0.73 | 3.00 | 0.85 | 0.01 |
| 3.75 | 0.75 | 0.48 | 0.01 | 1.21 | 0.96 | 0.80 | 0.72 | 5.03 | 0.81 | 0 |
| 3.85 | 3.46 | 0.45 | 0.01 | 0.73 | 1.19 | 1.18 | 0.64 | 5.07 | 0.67 | 0 |
| 3.95 | 6.37 | 0.39 | 0.08 | 0.78 | 1.19 | 1.69 | 0.62 | 3.33 | 0.50 | 0 |
| 4.05 | 7.18 | 0.47 | 0.11 | 1.28 | 1.09 | 2.13 | 0.63 | 1.30 | 0.28 | 0 |
| 4.15 | 5.07 | 0.50 | 0.29 | 2.29 | 1.02 | 2.49 | 0.64 | 0.42 | 0.19 | 0.04 |
| 4.25 | 2.51 | 0.57 | 0.50 | 3.56 | 1.00 | 2.64 | 0.70 | 0.14 | 0.25 | 0.20 |
| 4.35 | 0.93 | 0.67 | 0.65 | 4.29 | 1.04 | 2.51 | 0.74 | 0.03 | 0.38 | 0.50 |
| 4.45 | 0.54 | 0.74 | 0.71 | 3.96 | 1.05 | 2.20 | 0.76 | 0.02 | 0.59 | 1.20 |
| 4.55 | 0.16 | 0.79 | 0.65 | 3.17 | 1.13 | 1.75 | 0.79 | 0.05 | 0.80 | 2.15 |
| 4.65 | 0.08 | 0.79 | 0.77 | 2.02 | 1.13 | 1.29 | 0.83 | 0.10 | 0.94 | 2.85 |
| 4.75 | 0.12 | 0.80 | 1.03 | 1.08 | 1.14 | 0.90 | 0.85 | 0.22 | 1.03 | 3.41 |
| 4.85 | 0.18 | 0.77 | 1.40 | 0.50 | 1.15 | 0.65 | 0.90 | 0.41 | 1.02 | 3.41 |
| 4.95 | 0.51 | 0.76 | 1.97 | 0.21 | 1.13 | 0.50 | 0.89 | 0.64 | 0.97 | 2.58 |
| 5.05 | 1.09 | 0.82 | 2.30 | 0.11 | 1.13 | 0.47 | 0.89 | 1.08 | 1.03 | 1.87 |
| 5.15 | 1.72 | 0.84 | 2.30 | 0.10 | 1.14 | 0.53 | 0.88 | 1.65 | 1.05 | 1.53 |
| 5.25 | 2.71 | 0.90 | 1.82 | 0.22 | 1.15 | 0.61 | 0.87 | 2.22 | 1.07 | 1.84 |
| 5.35 | 3.87 | 0.92 | 1.22 | 0.43 | 1.16 | 0.79 | 0.84 | 2.83 | 1.12 | 2.32 |
| 5.45 | 4.39 | 0.93 | 0.76 | 0.72 | 1.14 | 0.99 | 0.80 | 2.86 | 1.09 | 2.68 |
| 5.55 | 4.10 | 0.90 | 0.54 | 1.00 | 1.12 | 1.26 | 0.80 | 2.59 | 1.11 | 2.45 |
| 5.65 | 3.48 | 0.86 | 0.52 | 1.27 | 1.10 | 1.51 | 0.79 | 1.89 | 1.12 | 1.93 |
| 5.75 | 2.75 | 0.82 | 0.69 | 1.51 | 1.08 | 1.64 | 0.81 | 1.32 | 1.13 | 1.30 |
| 5.85 | 1.84 | 0.82 | 0.87 | 1.67 | 1.09 | 1.53 | 0.87 | 0.90 | 1.06 | 0.89 |
| 5.95 | 1.20 | 0.84 | 1.01 | 1.69 | 1.04 | 1.30 | 0.97 | 0.61 | 0.93 | 0.48 |

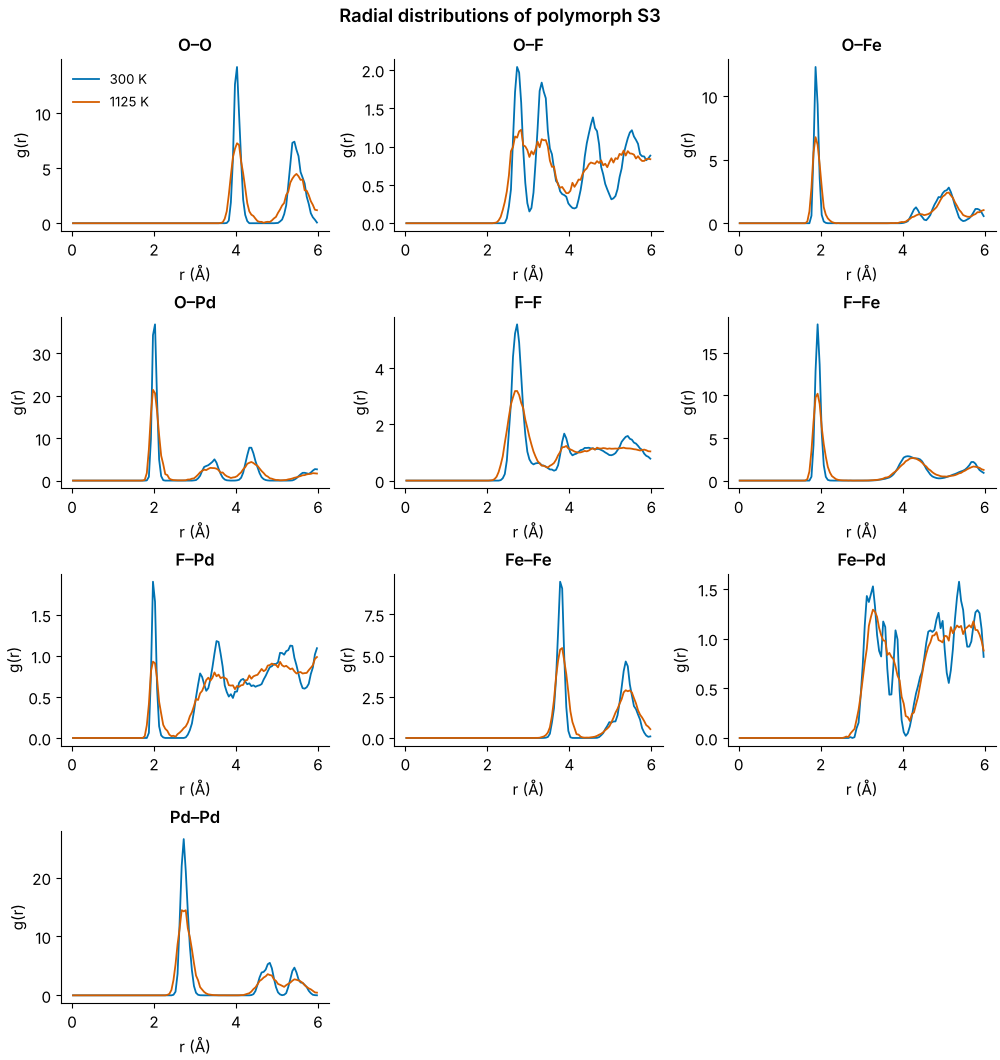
The radial distribution of each pair of elements in polymorph S3, at 300 and 1125 K.

The number of neighbours is the integral of 4πr²ρ g(r) out to the minimum after the first peak, on the finer steps. A peak under 0.8 doesn't count, and a pair is left out unless g(r), smoothed, then falls to under 1 and under 0.6 of the peak within the range gathered.

| T (K) | Pair | Peak (Å) | Height | Minimum (Å) | Of the second round the first | Of the first round the second |
| --- | --- | --- | --- | --- | --- | --- |
| 300 | O–O | 4.03 | 14.2 | 4.45 | 3.00 | 3.00 |
| 500 | O–O | 4.03 | 11.4 | 4.70 | 3.00 | 3.00 |
| 700 | O–O | 4.03 | 11.2 | 4.70 | 3.00 | 3.00 |
| 925 | O–O | 3.98 | 8.6 | 4.70 | 3.00 | 3.00 |
| 1125 | O–O | 4.03 | 7.3 | 4.70 | 3.00 | 3.00 |
| 300 | O–F | 2.73 | 2.0 | 3.05 | 2.02 | 0.29 |
| 500 | O–F | 2.73 | 1.7 | 3.05 | 2.05 | 0.29 |
| 700 | O–F | 2.78 | 1.5 | 3.05 | 2.09 | 0.30 |
| 925 | O–F | 2.73 | 1.4 | 4.00 | 6.35 | 0.91 |
| 1125 | O–F | 2.83 | 1.2 | 3.95 | 6.12 | 0.87 |
| 300 | O–Fe | 1.88 | 12.3 | 2.30 | 1.00 | 0.40 |
| 500 | O–Fe | 1.88 | 10.4 | 2.35 | 1.00 | 0.40 |
| 700 | O–Fe | 1.88 | 8.7 | 2.40 | 1.00 | 0.40 |
| 925 | O–Fe | 1.88 | 7.3 | 2.55 | 1.00 | 0.40 |
| 1125 | O–Fe | 1.88 | 6.8 | 2.60 | 1.00 | 0.40 |
| 300 | O–Pd | 2.02 | 36.8 | 2.40 | 3.00 | 1.50 |
| 500 | O–Pd | 2.02 | 30.9 | 2.60 | 3.00 | 1.50 |
| 700 | O–Pd | 2.02 | 28.1 | 2.60 | 3.00 | 1.50 |
| 925 | O–Pd | 1.98 | 24.2 | 2.65 | 3.00 | 1.50 |
| 1125 | O–Pd | 1.98 | 21.4 | 2.70 | 2.99 | 1.50 |
| 300 | F–F | 2.73 | 5.5 | 3.60 | 7.91 | 7.91 |
| 500 | F–F | 2.73 | 4.5 | 3.35 | 6.90 | 6.90 |
| 700 | F–F | 2.73 | 4.0 | 3.45 | 7.19 | 7.19 |
| 925 | F–F | 2.73 | 3.5 | 3.45 | 7.21 | 7.21 |
| 1125 | F–F | 2.73 | 3.2 | 3.45 | 7.21 | 7.21 |
| 300 | F–Fe | 1.93 | 18.3 | 2.45 | 1.86 | 5.20 |
| 500 | F–Fe | 1.93 | 14.9 | 2.55 | 1.86 | 5.20 |
| 700 | F–Fe | 1.93 | 13.1 | 2.85 | 1.86 | 5.20 |
| 925 | F–Fe | 1.93 | 11.4 | 2.80 | 1.86 | 5.20 |
| 1125 | F–Fe | 1.93 | 10.2 | 2.90 | 1.86 | 5.20 |
| 300 | F–Pd | 1.98 | 1.9 | 2.40 | 0.14 | 0.50 |
| 500 | F–Pd | 1.98 | 1.4 | 2.55 | 0.14 | 0.50 |
| 700 | F–Pd | 2.02 | 1.3 | 2.50 | 0.14 | 0.50 |
| 925 | F–Pd | 1.98 | 1.2 | 2.50 | 0.14 | 0.50 |
| 1125 | F–Pd | 1.98 | 0.9 | 2.50 | 0.14 | 0.50 |
| 300 | Fe–Fe | 3.78 | 9.5 | 4.25 | 4.80 | 4.80 |
| 500 | Fe–Fe | 3.83 | 8.1 | 4.35 | 4.80 | 4.80 |
| 700 | Fe–Fe | 3.83 | 6.9 | 4.35 | 4.80 | 4.80 |
| 925 | Fe–Fe | 3.78 | 6.0 | 4.45 | 4.80 | 4.80 |
| 1125 | Fe–Fe | 3.83 | 5.5 | 4.45 | 4.80 | 4.80 |
| 300 | Fe–Pd | 3.28 | 1.5 | 4.10 | 1.60 | 2.00 |
| 500 | Fe–Pd | 3.28 | 1.9 | 4.15 | 1.60 | 2.00 |
| 700 | Fe–Pd | 3.28 | 1.6 | 4.15 | 1.61 | 2.01 |
| 925 | Fe–Pd | 3.28 | 1.4 | 4.20 | 1.63 | 2.04 |
| 1125 | Fe–Pd | 3.28 | 1.3 | 4.20 | 1.64 | 2.04 |
| 300 | Pd–Pd | 2.73 | 26.5 | 3.35 | 6.00 | 6.00 |
| 500 | Pd–Pd | 2.73 | 20.6 | 3.45 | 6.00 | 6.00 |
| 700 | Pd–Pd | 2.73 | 18.6 | 3.65 | 6.00 | 6.00 |
| 925 | Pd–Pd | 2.73 | 16.6 | 3.75 | 6.00 | 6.00 |
| 1125 | Pd–Pd | 2.68 | 14.5 | 3.90 | 6.00 | 6.00 |

### Vibrational spectra

Each element's spectrum is the power of the Fourier transform of its velocities, in overlapping windows of 4 ps, with the frequencies corrected for the time step. For comparison the 1350 harmonic modes of the same box were found at 0 K by finite displacements, up to 20.1 THz, and none is imaginary beyond 0.3i THz. The difference between the two is from expansion and anharmonic motion.

The spectrum of O in 1/THz, smoothed by a Gaussian of σ = 0.30 THz, up to 22.8 THz and without the empty rows:

| THz | Harmonic | 300 K | 500 K | 700 K | 925 K | 1125 K |
| --- | --- | --- | --- | --- | --- | --- |
| 0.25 | 0.001 | 0.001 | 0.001 | 0.001 | 0.001 | 0.001 |
| 0.75 | 0.003 | 0.003 | 0.003 | 0.003 | 0.004 | 0.004 |
| 1.25 | 0.011 | 0.011 | 0.010 | 0.012 | 0.015 | 0.014 |
| 1.75 | 0.020 | 0.018 | 0.018 | 0.020 | 0.023 | 0.020 |
| 2.25 | 0.017 | 0.016 | 0.017 | 0.019 | 0.020 | 0.019 |
| 2.75 | 0.017 | 0.015 | 0.018 | 0.020 | 0.019 | 0.020 |
| 3.25 | 0.017 | 0.017 | 0.018 | 0.019 | 0.020 | 0.021 |
| 3.75 | 0.019 | 0.019 | 0.017 | 0.016 | 0.016 | 0.017 |
| 4.25 | 0.013 | 0.013 | 0.012 | 0.013 | 0.013 | 0.014 |
| 4.75 | 0.011 | 0.011 | 0.012 | 0.013 | 0.013 | 0.014 |
| 5.25 | 0.010 | 0.011 | 0.011 | 0.012 | 0.012 | 0.014 |
| 5.75 | 0.011 | 0.013 | 0.012 | 0.012 | 0.013 | 0.013 |
| 6.25 | 0.013 | 0.012 | 0.012 | 0.012 | 0.013 | 0.013 |
| 6.75 | 0.010 | 0.010 | 0.010 | 0.010 | 0.012 | 0.012 |
| 7.25 | 0.008 | 0.009 | 0.008 | 0.008 | 0.010 | 0.011 |
| 7.75 | 0.007 | 0.007 | 0.007 | 0.007 | 0.009 | 0.011 |
| 8.25 | 0.006 | 0.006 | 0.006 | 0.007 | 0.008 | 0.011 |
| 8.75 | 0.005 | 0.004 | 0.005 | 0.006 | 0.009 | 0.012 |
| 9.25 | 0.003 | 0.004 | 0.005 | 0.007 | 0.010 | 0.015 |
| 9.75 | 0.003 | 0.005 | 0.006 | 0.008 | 0.012 | 0.018 |
| 10.25 | 0.003 | 0.006 | 0.007 | 0.011 | 0.015 | 0.023 |
| 10.75 | 0.002 | 0.006 | 0.008 | 0.013 | 0.019 | 0.031 |
| 11.25 | 0.002 | 0.007 | 0.012 | 0.017 | 0.027 | 0.048 |
| 11.75 | 0.002 | 0.009 | 0.016 | 0.025 | 0.045 | 0.073 |
| 12.25 | 0.001 | 0.015 | 0.032 | 0.048 | 0.086 | 0.110 |
| 12.75 | 0.011 | 0.053 | 0.099 | 0.108 | 0.146 | 0.159 |
| 13.25 | 0.077 | 0.184 | 0.221 | 0.193 | 0.205 | 0.189 |
| 13.75 | 0.272 | 0.271 | 0.255 | 0.234 | 0.211 | 0.186 |
| 14.25 | 0.257 | 0.246 | 0.233 | 0.226 | 0.173 | 0.140 |
| 14.75 | 0.244 | 0.222 | 0.183 | 0.162 | 0.111 | 0.091 |
| 15.25 | 0.239 | 0.117 | 0.087 | 0.078 | 0.067 | 0.061 |
| 15.75 | 0.085 | 0.044 | 0.042 | 0.040 | 0.046 | 0.050 |
| 16.25 | 0.020 | 0.020 | 0.025 | 0.030 | 0.042 | 0.045 |
| 16.75 | 0.001 | 0.015 | 0.022 | 0.030 | 0.045 | 0.047 |
| 17.25 | 0.000 | 0.018 | 0.026 | 0.038 | 0.053 | 0.058 |
| 17.75 | 0.003 | 0.028 | 0.041 | 0.056 | 0.066 | 0.066 |
| 18.25 | 0.008 | 0.065 | 0.081 | 0.089 | 0.079 | 0.069 |
| 18.75 | 0.051 | 0.139 | 0.121 | 0.106 | 0.076 | 0.059 |
| 19.25 | 0.212 | 0.159 | 0.108 | 0.083 | 0.053 | 0.041 |
| 19.75 | 0.230 | 0.082 | 0.057 | 0.049 | 0.036 | 0.029 |
| 20.25 | 0.072 | 0.027 | 0.028 | 0.028 | 0.026 | 0.022 |
| 20.75 | 0.003 | 0.014 | 0.017 | 0.019 | 0.018 | 0.017 |
| 21.25 | 0.000 | 0.009 | 0.012 | 0.014 | 0.014 | 0.013 |
| 21.75 | 0.000 | 0.007 | 0.009 | 0.010 | 0.011 | 0.011 |
| 22.25 | 0.000 | 0.005 | 0.007 | 0.008 | 0.009 | 0.009 |
| 22.75 | 0.000 | 0.004 | 0.005 | 0.006 | 0.007 | 0.008 |

The spectrum of F in 1/THz, smoothed by a Gaussian of σ = 0.30 THz, up to 22.8 THz and without the empty rows:

| THz | Harmonic | 300 K | 500 K | 700 K | 925 K | 1125 K |
| --- | --- | --- | --- | --- | --- | --- |
| 0.25 | 0.002 | 0.001 | 0.003 | 0.003 | 0.002 | 0.002 |
| 0.75 | 0.006 | 0.006 | 0.011 | 0.013 | 0.010 | 0.010 |
| 1.25 | 0.019 | 0.019 | 0.026 | 0.027 | 0.027 | 0.028 |
| 1.75 | 0.040 | 0.045 | 0.044 | 0.048 | 0.048 | 0.050 |
| 2.25 | 0.065 | 0.068 | 0.069 | 0.072 | 0.070 | 0.070 |
| 2.75 | 0.082 | 0.081 | 0.088 | 0.083 | 0.086 | 0.082 |
| 3.25 | 0.083 | 0.080 | 0.083 | 0.079 | 0.085 | 0.085 |
| 3.75 | 0.084 | 0.083 | 0.085 | 0.085 | 0.088 | 0.090 |
| 4.25 | 0.089 | 0.089 | 0.090 | 0.090 | 0.093 | 0.093 |
| 4.75 | 0.095 | 0.095 | 0.099 | 0.098 | 0.097 | 0.098 |
| 5.25 | 0.109 | 0.104 | 0.109 | 0.107 | 0.102 | 0.102 |
| 5.75 | 0.113 | 0.111 | 0.111 | 0.108 | 0.106 | 0.103 |
| 6.25 | 0.109 | 0.109 | 0.109 | 0.106 | 0.104 | 0.103 |
| 6.75 | 0.107 | 0.109 | 0.107 | 0.103 | 0.102 | 0.102 |
| 7.25 | 0.100 | 0.102 | 0.099 | 0.097 | 0.096 | 0.093 |
| 7.75 | 0.069 | 0.076 | 0.076 | 0.076 | 0.078 | 0.077 |
| 8.25 | 0.058 | 0.059 | 0.057 | 0.057 | 0.060 | 0.063 |
| 8.75 | 0.043 | 0.039 | 0.039 | 0.043 | 0.045 | 0.049 |
| 9.25 | 0.021 | 0.028 | 0.032 | 0.035 | 0.038 | 0.041 |
| 9.75 | 0.023 | 0.029 | 0.031 | 0.033 | 0.033 | 0.035 |
| 10.25 | 0.029 | 0.029 | 0.028 | 0.029 | 0.030 | 0.031 |
| 10.75 | 0.024 | 0.027 | 0.025 | 0.026 | 0.028 | 0.030 |
| 11.25 | 0.021 | 0.022 | 0.023 | 0.025 | 0.028 | 0.030 |
| 11.75 | 0.014 | 0.021 | 0.023 | 0.027 | 0.029 | 0.032 |
| 12.25 | 0.008 | 0.025 | 0.025 | 0.029 | 0.033 | 0.035 |
| 12.75 | 0.029 | 0.029 | 0.031 | 0.035 | 0.037 | 0.038 |
| 13.25 | 0.037 | 0.041 | 0.040 | 0.041 | 0.041 | 0.042 |
| 13.75 | 0.050 | 0.052 | 0.048 | 0.046 | 0.045 | 0.044 |
| 14.25 | 0.057 | 0.057 | 0.051 | 0.049 | 0.046 | 0.043 |
| 14.75 | 0.064 | 0.059 | 0.052 | 0.051 | 0.046 | 0.041 |
| 15.25 | 0.070 | 0.068 | 0.054 | 0.048 | 0.041 | 0.036 |
| 15.75 | 0.091 | 0.054 | 0.043 | 0.036 | 0.032 | 0.031 |
| 16.25 | 0.049 | 0.025 | 0.026 | 0.026 | 0.027 | 0.027 |
| 16.75 | 0.004 | 0.015 | 0.019 | 0.022 | 0.024 | 0.024 |
| 17.25 | 0.002 | 0.019 | 0.020 | 0.022 | 0.023 | 0.022 |
| 17.75 | 0.017 | 0.025 | 0.024 | 0.023 | 0.021 | 0.020 |
| 18.25 | 0.035 | 0.029 | 0.025 | 0.022 | 0.018 | 0.017 |
| 18.75 | 0.046 | 0.025 | 0.022 | 0.018 | 0.015 | 0.014 |
| 19.25 | 0.028 | 0.015 | 0.016 | 0.013 | 0.012 | 0.012 |
| 19.75 | 0.006 | 0.008 | 0.010 | 0.009 | 0.009 | 0.009 |
| 20.25 | 0.001 | 0.005 | 0.006 | 0.007 | 0.007 | 0.007 |
| 20.75 | 0.000 | 0.003 | 0.004 | 0.005 | 0.006 | 0.006 |
| 21.25 | 0.000 | 0.002 | 0.003 | 0.004 | 0.005 | 0.005 |
| 21.75 | 0.000 | 0.002 | 0.003 | 0.003 | 0.004 | 0.004 |
| 22.25 | 0.000 | 0.001 | 0.002 | 0.003 | 0.003 | 0.003 |
| 22.75 | 0.000 | 0.001 | 0.002 | 0.002 | 0.003 | 0.003 |

The spectrum of Fe in 1/THz, smoothed by a Gaussian of σ = 0.30 THz, up to 22.8 THz and without the empty rows:

| THz | Harmonic | 300 K | 500 K | 700 K | 925 K | 1125 K |
| --- | --- | --- | --- | --- | --- | --- |
| 0.25 | 0.004 | 0.001 | 0.001 | 0.004 | 0.001 | 0.002 |
| 0.75 | 0.007 | 0.008 | 0.007 | 0.012 | 0.008 | 0.010 |
| 1.25 | 0.024 | 0.024 | 0.024 | 0.026 | 0.029 | 0.031 |
| 1.75 | 0.055 | 0.055 | 0.050 | 0.054 | 0.058 | 0.061 |
| 2.25 | 0.071 | 0.072 | 0.066 | 0.071 | 0.071 | 0.073 |
| 2.75 | 0.074 | 0.071 | 0.072 | 0.075 | 0.076 | 0.076 |
| 3.25 | 0.066 | 0.064 | 0.065 | 0.069 | 0.072 | 0.078 |
| 3.75 | 0.056 | 0.061 | 0.060 | 0.067 | 0.072 | 0.076 |
| 4.25 | 0.063 | 0.064 | 0.064 | 0.069 | 0.074 | 0.076 |
| 4.75 | 0.065 | 0.069 | 0.072 | 0.072 | 0.078 | 0.082 |
| 5.25 | 0.081 | 0.081 | 0.084 | 0.084 | 0.088 | 0.092 |
| 5.75 | 0.097 | 0.097 | 0.096 | 0.095 | 0.098 | 0.098 |
| 6.25 | 0.097 | 0.102 | 0.104 | 0.102 | 0.103 | 0.102 |
| 6.75 | 0.088 | 0.097 | 0.099 | 0.099 | 0.102 | 0.102 |
| 7.25 | 0.072 | 0.087 | 0.089 | 0.090 | 0.096 | 0.094 |
| 7.75 | 0.061 | 0.072 | 0.078 | 0.080 | 0.087 | 0.087 |
| 8.25 | 0.067 | 0.070 | 0.079 | 0.077 | 0.083 | 0.084 |
| 8.75 | 0.075 | 0.069 | 0.080 | 0.079 | 0.083 | 0.086 |
| 9.25 | 0.059 | 0.073 | 0.090 | 0.091 | 0.088 | 0.089 |
| 9.75 | 0.085 | 0.092 | 0.104 | 0.102 | 0.092 | 0.086 |
| 10.25 | 0.115 | 0.111 | 0.111 | 0.104 | 0.088 | 0.079 |
| 10.75 | 0.118 | 0.121 | 0.107 | 0.094 | 0.076 | 0.067 |
| 11.25 | 0.131 | 0.103 | 0.087 | 0.073 | 0.061 | 0.055 |
| 11.75 | 0.106 | 0.065 | 0.054 | 0.049 | 0.044 | 0.041 |
| 12.25 | 0.036 | 0.031 | 0.028 | 0.029 | 0.032 | 0.032 |
| 12.75 | 0.007 | 0.018 | 0.020 | 0.023 | 0.026 | 0.027 |
| 13.25 | 0.010 | 0.020 | 0.020 | 0.021 | 0.023 | 0.024 |
| 13.75 | 0.020 | 0.022 | 0.020 | 0.021 | 0.022 | 0.023 |
| 14.25 | 0.022 | 0.022 | 0.020 | 0.021 | 0.021 | 0.021 |
| 14.75 | 0.023 | 0.023 | 0.021 | 0.022 | 0.021 | 0.020 |
| 15.25 | 0.027 | 0.029 | 0.023 | 0.021 | 0.018 | 0.017 |
| 15.75 | 0.038 | 0.024 | 0.018 | 0.016 | 0.014 | 0.014 |
| 16.25 | 0.021 | 0.011 | 0.011 | 0.011 | 0.012 | 0.012 |
| 16.75 | 0.002 | 0.007 | 0.008 | 0.010 | 0.011 | 0.011 |
| 17.25 | 0.001 | 0.008 | 0.008 | 0.009 | 0.010 | 0.010 |
| 17.75 | 0.007 | 0.010 | 0.009 | 0.009 | 0.009 | 0.009 |
| 18.25 | 0.013 | 0.011 | 0.010 | 0.009 | 0.008 | 0.008 |
| 18.75 | 0.015 | 0.011 | 0.009 | 0.008 | 0.007 | 0.007 |
| 19.25 | 0.011 | 0.008 | 0.007 | 0.006 | 0.006 | 0.005 |
| 19.75 | 0.006 | 0.004 | 0.004 | 0.004 | 0.004 | 0.004 |
| 20.25 | 0.001 | 0.002 | 0.003 | 0.003 | 0.003 | 0.004 |
| 20.75 | 0.000 | 0.002 | 0.002 | 0.002 | 0.003 | 0.003 |
| 21.25 | 0.000 | 0.001 | 0.002 | 0.002 | 0.002 | 0.002 |
| 21.75 | 0.000 | 0.001 | 0.001 | 0.002 | 0.002 | 0.002 |
| 22.25 | 0.000 | 0.001 | 0.001 | 0.001 | 0.002 | 0.002 |
| 22.75 | 0.000 | 0.001 | 0.001 | 0.001 | 0.001 | 0.002 |

The spectrum of Pd in 1/THz, smoothed by a Gaussian of σ = 0.30 THz, up to 22.8 THz and without the empty rows:

| THz | Harmonic | 300 K | 500 K | 700 K | 925 K | 1125 K |
| --- | --- | --- | --- | --- | --- | --- |
| 0.25 | 0.009 | 0.004 | 0.004 | 0.004 | 0.006 | 0.007 |
| 0.75 | 0.017 | 0.021 | 0.018 | 0.020 | 0.027 | 0.033 |
| 1.25 | 0.064 | 0.064 | 0.068 | 0.076 | 0.093 | 0.095 |
| 1.75 | 0.111 | 0.101 | 0.115 | 0.119 | 0.137 | 0.132 |
| 2.25 | 0.096 | 0.104 | 0.120 | 0.132 | 0.146 | 0.160 |
| 2.75 | 0.142 | 0.161 | 0.190 | 0.215 | 0.222 | 0.228 |
| 3.25 | 0.245 | 0.261 | 0.244 | 0.252 | 0.231 | 0.222 |
| 3.75 | 0.223 | 0.217 | 0.183 | 0.170 | 0.162 | 0.164 |
| 4.25 | 0.144 | 0.147 | 0.139 | 0.138 | 0.142 | 0.147 |
| 4.75 | 0.127 | 0.124 | 0.131 | 0.124 | 0.121 | 0.125 |
| 5.25 | 0.103 | 0.108 | 0.112 | 0.110 | 0.109 | 0.116 |
| 5.75 | 0.106 | 0.122 | 0.119 | 0.120 | 0.115 | 0.116 |
| 6.25 | 0.120 | 0.127 | 0.129 | 0.126 | 0.115 | 0.106 |
| 6.75 | 0.117 | 0.118 | 0.113 | 0.101 | 0.093 | 0.083 |
| 7.25 | 0.106 | 0.087 | 0.077 | 0.065 | 0.064 | 0.056 |
| 7.75 | 0.063 | 0.049 | 0.047 | 0.044 | 0.043 | 0.037 |
| 8.25 | 0.039 | 0.030 | 0.033 | 0.030 | 0.026 | 0.023 |
| 8.75 | 0.027 | 0.017 | 0.018 | 0.017 | 0.016 | 0.014 |
| 9.25 | 0.010 | 0.009 | 0.010 | 0.010 | 0.010 | 0.010 |
| 9.75 | 0.004 | 0.006 | 0.007 | 0.007 | 0.007 | 0.007 |
| 10.25 | 0.004 | 0.005 | 0.005 | 0.005 | 0.006 | 0.006 |
| 10.75 | 0.003 | 0.004 | 0.004 | 0.004 | 0.005 | 0.005 |
| 11.25 | 0.003 | 0.003 | 0.003 | 0.003 | 0.004 | 0.005 |
| 11.75 | 0.002 | 0.002 | 0.002 | 0.003 | 0.004 | 0.006 |
| 12.25 | 0.000 | 0.001 | 0.003 | 0.004 | 0.006 | 0.007 |
| 12.75 | 0.000 | 0.002 | 0.004 | 0.006 | 0.008 | 0.010 |
| 13.25 | 0.001 | 0.005 | 0.010 | 0.010 | 0.013 | 0.014 |
| 13.75 | 0.005 | 0.013 | 0.017 | 0.017 | 0.017 | 0.016 |
| 14.25 | 0.013 | 0.027 | 0.026 | 0.023 | 0.016 | 0.013 |
| 14.75 | 0.035 | 0.029 | 0.021 | 0.017 | 0.010 | 0.008 |
| 15.25 | 0.032 | 0.013 | 0.009 | 0.008 | 0.006 | 0.005 |
| 15.75 | 0.011 | 0.005 | 0.004 | 0.003 | 0.003 | 0.003 |
| 16.25 | 0.003 | 0.002 | 0.002 | 0.002 | 0.002 | 0.003 |
| 16.75 | 0.000 | 0.001 | 0.001 | 0.002 | 0.002 | 0.002 |
| 17.25 | 0.000 | 0.001 | 0.001 | 0.001 | 0.002 | 0.002 |
| 17.75 | 0.000 | 0.001 | 0.001 | 0.001 | 0.001 | 0.002 |
| 18.25 | 0.000 | 0.001 | 0.001 | 0.002 | 0.002 | 0.002 |
| 18.75 | 0.000 | 0.002 | 0.002 | 0.002 | 0.002 | 0.001 |
| 19.25 | 0.002 | 0.003 | 0.002 | 0.002 | 0.001 | 0.001 |
| 19.75 | 0.004 | 0.002 | 0.001 | 0.001 | 0.001 | 0.001 |
| 20.25 | 0.001 | 0.001 | 0.001 | 0.001 | 0.001 | 0.001 |

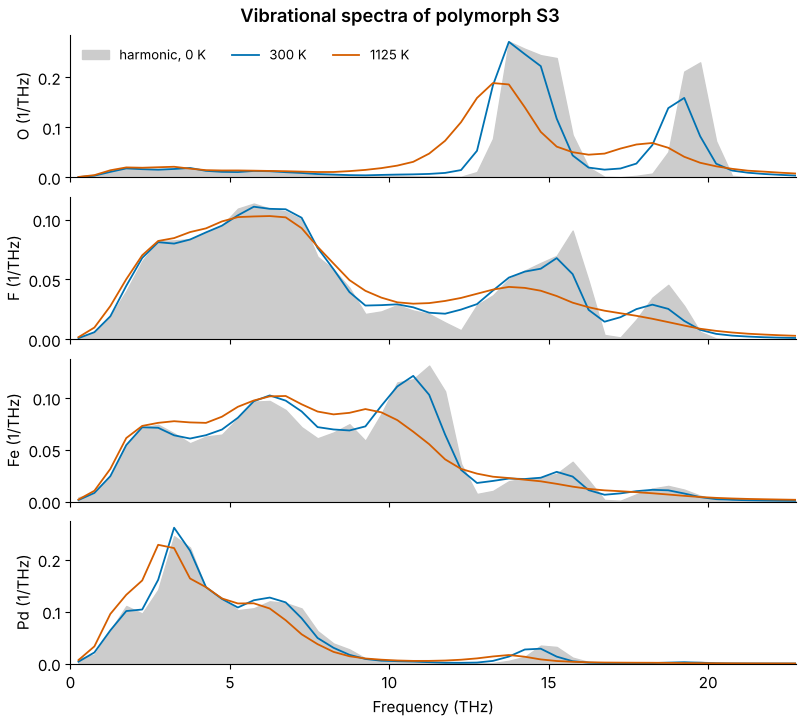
Each element's vibrational spectrum in polymorph S3, from its velocities at 300 and 1125 K, over the harmonic spectrum of the same box at 0 K (grey). Each curve has an area of 1.

Each element's mean frequency is the first moment of its spectrum before smoothing, from 0.2 THz to a quarter above the highest harmonic mode. Broad tails count in it, so it can rise while the peaks fall. The table has it in THz, with the error from the scatter between parts of the run, and its change from the harmonic one.

| Element | Harmonic | 300 K | 500 K | 700 K | 925 K | 1125 K |
| --- | --- | --- | --- | --- | --- | --- |
| O | 14.89 | 14.59 ± 0.03 (−2.1%) | 14.35 ± 0.06 (−3.7%) | 14.24 ± 0.06 (−4.4%) | 13.88 ± 0.03 (−6.8%) | 13.59 ± 0.03 (−8.8%) |
| F | 8.63 | 8.54 ± 0.02 (−1.1%) | 8.35 ± 0.05 (−3.2%) | 8.33 ± 0.03 (−3.4%) | 8.28 ± 0.08 (−4.0%) | 8.25 ± 0.04 (−4.4%) |
| Fe | 8.20 | 8.11 ± 0.02 (−1.2%) | 8.04 ± 0.05 (−2.0%) | 7.90 ± 0.02 (−3.7%) | 7.79 ± 0.05 (−5.0%) | 7.68 ± 0.03 (−6.4%) |
| Pd | 5.09 | 5.00 ± 0.06 (−1.8%) | 4.94 ± 0.06 (−3.0%) | 4.81 ± 0.07 (−5.4%) | 4.67 ± 0.06 (−8.2%) | 4.60 ± 0.05 (−9.6%) |

In the heating the potential warned, for 64% of the configurations, that its answers are less reliable.

In the runs beside the melt the potential warned, for 46% of the configurations, that its answers are less reliable.

In the runs at fixed temperatures the potential warned, for 77% of the configurations, that its answers are less reliable.

## Ion migration in Fe5Pd4O2F14, polymorph S3

Barriers to a vacancy's hops by the climbing-image nudged elastic band, and its diffusion by molecular dynamics, in a learned interatomic potential that is given the cell's charge. It asks whether any ion moves easily enough to conduct. Only single vacancies are followed. Interstitials, the cost of making a vacancy, its trapping by dopants, grain boundaries and electronic conduction are left out, and the nuclei are classical. In the r²SCAN+rVV10 relaxation this structure had no gap, though another spin order or a hybrid functional may open one. In a true metal the charges are only nominal, and a real vacancy would be screened. Runs with vacancies were made only for F, which needn't be the most mobile ion. No barrier was checked in DFT.

### The cell

The hops below are between the numbered atoms of the cell as the potential relaxed it.

Relaxed again in the learned potential, the cell has 50 atoms, with a = 5.379, b = 5.384 and c = 28.092 Å, α = 84.7°, β = 84.7° and γ = 63.0°. Its volume is 14.419 Å³ per atom, 3.5% more than in r²SCAN+rVV10. This is the smallest cell with its shortest edges, and all directions below refer to it.

(This table is printed above, under “Molecular dynamics of Fe5Pd4O2F14, polymorph S3”.)

### Hops of an F vacancy

Taking out one F ion leaves a cell of charge +1, by the nominal charges, and that was given to the potential. The box was 3×2×1 cells, with 300 sites and a width of 9.6 Å. All energies are differences at one charge. In P-1 the cell's 28 F sites are of 14 kinds, with 349 distinct hops of up to 6.5 Å. The shortest, and any others needed to join the sites, were calculated, 49 in all. A longer hop, or a way through another element's sites, can be easier, so the barriers below are upper bounds in that respect.

For each hop both ends were relaxed, and a band of seven images between them was relaxed with its highest image climbing to the saddle, until no nudged force was over 0.03 eV/Å. Each band follows, with the moving ion's fractional coordinates. Energies are measured from the lowest point of all the bands, which is the vacancy's lowest form and can lie between two sites. A band can settle on a ridge or fail to converge, so those that failed, and those within 0.25 eV of the highest crossing, were tried twice more from other starts. The lowest is kept.

Hop 1 takes the ion from the site of atom 17 in cell [0 1 0] to that of atom 11. At the highest image its neighbours are Fe at 1.81, F at 2.68, F at 2.68, Fe at 2.96, Fe at 3.04, F at 3.18 Å. The tries that converged had saddles at 1.021, 1.018 and 1.020 eV.

| Path (Å) | x | y | z | Energy (eV) |
| --- | --- | --- | --- | --- |
| 0.00 | 0.608 | 1.002 | 0.377 | 0.424 |
| 0.37 | 0.624 | 0.978 | 0.375 | 0.428 |
| 0.73 | 0.646 | 0.943 | 0.373 | 0.500 |
| 1.07 | 0.691 | 0.891 | 0.372 | 0.744 |
| 1.40 | 0.739 | 0.840 | 0.372 | 0.957 |
| 1.73 | 0.789 | 0.786 | 0.372 | 1.018 |
| 2.20 | 0.854 | 0.712 | 0.372 | 0.886 |
| 2.68 | 0.917 | 0.637 | 0.375 | 0.533 |
| 3.17 | 0.934 | 0.598 | 0.379 | 0.509 |

Hop 2 takes the ion from the site of atom 31 in cell [0 0 0] to that of atom 17. At the highest image its neighbours are Fe at 1.82, Pd at 2.56, F at 2.88, O at 2.90, Pd at 3.14, F at 3.23 Å. The tries that converged had saddles at 0.646, 0.646 and 0.646 eV.

| Path (Å) | x | y | z | Energy (eV) |
| --- | --- | --- | --- | --- |
| 0.00 | 0.423 | 0.443 | 0.319 | 0.511 |
| 0.52 | 0.457 | 0.386 | 0.325 | 0.570 |
| 1.04 | 0.488 | 0.317 | 0.338 | 0.646 |
| 1.34 | 0.507 | 0.277 | 0.345 | 0.613 |
| 1.64 | 0.525 | 0.236 | 0.353 | 0.528 |
| 1.96 | 0.543 | 0.195 | 0.360 | 0.388 |
| 2.28 | 0.560 | 0.154 | 0.368 | 0.180 |
| 2.62 | 0.570 | 0.121 | 0.374 | 0.031 |
| 2.97 | 0.572 | 0.104 | 0.377 | 0.006 |

Hop 3 takes the ion from the site of atom 32 in cell [0 1 0] to that of atom 16. At the highest image its neighbours are Fe at 1.81, F at 2.68, F at 2.68, Fe at 2.98, Fe at 3.01, F at 3.12 Å. The tries that converged had saddles at 1.017, 1.017 and 1.018 eV.

| Path (Å) | x | y | z | Energy (eV) |
| --- | --- | --- | --- | --- |
| 0.00 | 0.577 | 0.978 | 0.888 | 0.454 |
| 0.41 | 0.606 | 0.949 | 0.883 | 0.467 |
| 0.83 | 0.648 | 0.912 | 0.878 | 0.596 |
| 1.26 | 0.713 | 0.854 | 0.876 | 0.918 |
| 1.69 | 0.784 | 0.791 | 0.874 | 1.017 |
| 2.03 | 0.836 | 0.741 | 0.873 | 0.948 |
| 2.37 | 0.888 | 0.690 | 0.873 | 0.668 |
| 2.72 | 0.937 | 0.651 | 0.873 | 0.476 |
| 3.07 | 0.963 | 0.636 | 0.873 | 0.461 |

Hop 4 takes the ion from the site of atom 26 in cell [0 0 1] to that of atom 21. At the highest image its neighbours are Fe at 1.85, F at 2.57, F at 2.67, Fe at 2.72, Fe at 2.76, F at 2.84 Å. The tries that converged had saddles at 0.924, 0.933 and 0.925 eV.

| Path (Å) | x | y | z | Energy (eV) |
| --- | --- | --- | --- | --- |
| 0.00 | 0.281 | 0.856 | 1.022 | 0.520 |
| 0.56 | 0.268 | 0.856 | 1.019 | 0.536 |
| 1.12 | 0.242 | 0.853 | 1.012 | 0.669 |
| 1.70 | 0.223 | 0.824 | 0.996 | 0.924 |
| 2.10 | 0.205 | 0.803 | 0.986 | 0.798 |
| 2.50 | 0.200 | 0.775 | 0.976 | 0.584 |
| 2.91 | 0.212 | 0.743 | 0.969 | 0.508 |
| 3.31 | 0.224 | 0.713 | 0.963 | 0.476 |
| 3.70 | 0.233 | 0.685 | 0.958 | 0.471 |

Hop 5 takes the ion from the site of atom 24 in cell [0 0 0] to that of atom 19. At the highest image its neighbours are Fe at 1.82, Pd at 2.66, F at 2.77, O at 2.84, F at 2.88, Fe at 3.13 Å. The tries that converged had saddles at 0.668, 0.666 and 0.665 eV.

| Path (Å) | x | y | z | Energy (eV) |
| --- | --- | --- | --- | --- |
| 0.00 | 0.508 | 0.620 | 0.175 | 0.462 |
| 0.39 | 0.498 | 0.648 | 0.171 | 0.483 |
| 0.78 | 0.492 | 0.692 | 0.162 | 0.612 |
| 1.15 | 0.483 | 0.735 | 0.151 | 0.665 |
| 1.57 | 0.471 | 0.785 | 0.140 | 0.588 |
| 1.99 | 0.457 | 0.834 | 0.130 | 0.369 |
| 2.41 | 0.453 | 0.880 | 0.121 | 0.143 |
| 2.84 | 0.466 | 0.906 | 0.115 | 0.063 |
| 3.29 | 0.478 | 0.929 | 0.110 | 0.040 |

Hop 6 takes the ion from the site of atom 32 in cell [1 0 0] to that of atom 10. At the highest image its neighbours are Fe at 1.80, F at 2.70, Fe at 2.88, O at 2.92, F at 2.94, F at 3.11 Å. The tries that converged had saddles at 0.997, 0.997 and 0.999 eV.

| Path (Å) | x | y | z | Energy (eV) |
| --- | --- | --- | --- | --- |
| 0.00 | 1.496 | 0.042 | 0.897 | 0.465 |
| 0.32 | 1.481 | 0.040 | 0.897 | 0.484 |
| 0.65 | 1.452 | 0.037 | 0.899 | 0.573 |
| 0.99 | 1.398 | 0.042 | 0.899 | 0.779 |
| 1.34 | 1.338 | 0.050 | 0.900 | 0.943 |
| 1.69 | 1.277 | 0.057 | 0.900 | 0.997 |
| 2.23 | 1.189 | 0.052 | 0.900 | 0.814 |
| 2.78 | 1.095 | 0.066 | 0.898 | 0.494 |
| 3.34 | 1.035 | 0.095 | 0.894 | 0.462 |

Hop 7 takes the ion from the site of atom 22 in cell [0 0 0] to that of atom 6. At the highest image its neighbours are Fe at 1.84, F at 2.60, F at 2.66, Fe at 2.78, Fe at 2.82, F at 2.89 Å. The tries that converged had saddles at 0.949, 0.953 and 0.955 eV.

| Path (Å) | x | y | z | Energy (eV) |
| --- | --- | --- | --- | --- |
| 0.00 | 0.249 | 0.816 | 0.532 | 0.516 |
| 0.54 | 0.238 | 0.818 | 0.528 | 0.526 |
| 1.09 | 0.209 | 0.815 | 0.518 | 0.702 |
| 1.65 | 0.187 | 0.785 | 0.503 | 0.949 |
| 2.05 | 0.170 | 0.768 | 0.492 | 0.828 |
| 2.45 | 0.162 | 0.744 | 0.482 | 0.596 |
| 2.86 | 0.169 | 0.713 | 0.475 | 0.517 |
| 3.28 | 0.178 | 0.685 | 0.471 | 0.496 |
| 3.70 | 0.187 | 0.661 | 0.467 | 0.500 |

Hop 8 takes the ion from the site of atom 26 in cell [0 0 0] to that of atom 19. At the highest image its neighbours are Fe at 1.84, F at 2.60, Fe at 2.63, F at 2.67, F at 2.72, Fe at 2.80 Å. The tries that converged had saddles at 0.963, 0.964 and 0.963 eV.

| Path (Å) | x | y | z | Energy (eV) |
| --- | --- | --- | --- | --- |
| 0.00 | 0.334 | 0.852 | 0.032 | 0.461 |
| 0.47 | 0.359 | 0.845 | 0.038 | 0.469 |
| 0.92 | 0.395 | 0.832 | 0.046 | 0.555 |
| 1.37 | 0.427 | 0.838 | 0.057 | 0.807 |
| 1.81 | 0.452 | 0.855 | 0.069 | 0.963 |
| 2.20 | 0.474 | 0.865 | 0.079 | 0.822 |
| 2.60 | 0.490 | 0.883 | 0.089 | 0.570 |
| 2.98 | 0.489 | 0.911 | 0.095 | 0.489 |
| 3.36 | 0.488 | 0.934 | 0.098 | 0.472 |

Hop 9 takes the ion from the site of atom 28 in cell [1 0 0] to that of atom 16. At the highest image its neighbours are Fe at 1.83, Pd at 2.52, F at 2.84, O at 2.90, Pd at 3.04, F at 3.06 Å. The tries that converged had saddles at 0.736, 0.737 and 0.736 eV.

| Path (Å) | x | y | z | Energy (eV) |
| --- | --- | --- | --- | --- |
| 0.00 | 1.457 | 0.415 | 0.824 | 0.456 |
| 0.45 | 1.419 | 0.447 | 0.826 | 0.482 |
| 0.90 | 1.354 | 0.492 | 0.831 | 0.633 |
| 1.35 | 1.287 | 0.523 | 0.841 | 0.736 |
| 1.78 | 1.222 | 0.554 | 0.850 | 0.656 |
| 2.20 | 1.160 | 0.583 | 0.859 | 0.438 |
| 2.61 | 1.101 | 0.606 | 0.867 | 0.156 |
| 3.02 | 1.057 | 0.615 | 0.870 | 0.055 |
| 3.41 | 1.025 | 0.626 | 0.870 | 0.039 |

Hop 10 takes the ion from the site of atom 30 in cell [0 1 0] to that of atom 6. At the highest image its neighbours are Fe at 1.80, F at 2.68, F at 2.69, F at 2.81, F at 2.91, Fe at 2.98 Å. The tries that converged had saddles at 0.943, 0.949 and 0.947 eV.

| Path (Å) | x | y | z | Energy (eV) |
| --- | --- | --- | --- | --- |
| 0.00 | 0.113 | 0.992 | 0.388 | 0.517 |
| 0.53 | 0.132 | 0.970 | 0.392 | 0.543 |
| 1.04 | 0.154 | 0.915 | 0.403 | 0.804 |
| 1.55 | 0.176 | 0.852 | 0.414 | 0.943 |
| 2.00 | 0.193 | 0.796 | 0.426 | 0.881 |
| 2.45 | 0.208 | 0.744 | 0.437 | 0.670 |
| 2.91 | 0.215 | 0.698 | 0.446 | 0.459 |
| 3.36 | 0.213 | 0.669 | 0.450 | 0.402 |
| 3.82 | 0.204 | 0.654 | 0.453 | 0.403 |

Hop 11 takes the ion from the site of atom 13 in cell [−1 0 0] to that of atom 9. At the highest image its neighbours are Fe at 1.80, F at 2.63, F at 2.67, F at 2.71, Fe at 3.05, F at 3.07 Å. The tries that converged had saddles at 1.066, 1.066 and 1.066 eV.

| Path (Å) | x | y | z | Energy (eV) |
| --- | --- | --- | --- | --- |
| 0.00 | -0.207 | 0.355 | 0.048 | 0.581 |
| 0.43 | -0.175 | 0.369 | 0.044 | 0.610 |
| 0.86 | -0.124 | 0.381 | 0.041 | 0.762 |
| 1.31 | -0.057 | 0.388 | 0.040 | 0.985 |
| 1.77 | 0.018 | 0.394 | 0.038 | 1.066 |
| 2.14 | 0.081 | 0.394 | 0.036 | 1.009 |
| 2.52 | 0.146 | 0.390 | 0.035 | 0.793 |
| 2.92 | 0.207 | 0.386 | 0.034 | 0.564 |
| 3.33 | 0.236 | 0.380 | 0.035 | 0.522 |

Hop 12 takes the ion from the site of atom 12 in cell [0 0 0] to that of atom 8. At the highest image its neighbours are Fe at 1.80, F at 2.83, F at 2.85, F at 2.89, Fe at 2.91, O at 2.96 Å. The tries that converged had saddles at 0.965, 0.965 and 0.965 eV.

| Path (Å) | x | y | z | Energy (eV) |
| --- | --- | --- | --- | --- |
| 0.00 | 0.471 | 0.943 | 0.616 | 0.403 |
| 0.39 | 0.496 | 0.953 | 0.613 | 0.421 |
| 0.78 | 0.527 | 0.967 | 0.611 | 0.515 |
| 1.17 | 0.579 | 0.977 | 0.611 | 0.725 |
| 1.55 | 0.638 | 0.983 | 0.610 | 0.904 |
| 1.94 | 0.701 | 0.988 | 0.610 | 0.965 |
| 2.43 | 0.781 | 0.993 | 0.609 | 0.839 |
| 2.92 | 0.853 | 1.001 | 0.610 | 0.544 |
| 3.42 | 0.881 | 1.009 | 0.614 | 0.508 |

Hop 13 takes the ion from the site of atom 27 in cell [1 0 0] to that of atom 13. At the highest image its neighbours are Fe at 1.84, Fe at 2.57, F at 2.60, F at 2.71, F at 2.79, Fe at 2.85 Å. The tries that converged had saddles at 0.863, 0.864 and 0.860 eV.

| Path (Å) | x | y | z | Energy (eV) |
| --- | --- | --- | --- | --- |
| 0.00 | 0.979 | 0.390 | 0.121 | 0.521 |
| 0.43 | 0.938 | 0.404 | 0.116 | 0.521 |
| 0.87 | 0.900 | 0.419 | 0.108 | 0.543 |
| 1.32 | 0.861 | 0.434 | 0.100 | 0.606 |
| 1.78 | 0.823 | 0.434 | 0.089 | 0.759 |
| 2.22 | 0.796 | 0.417 | 0.078 | 0.860 |
| 2.69 | 0.772 | 0.401 | 0.065 | 0.693 |
| 3.16 | 0.760 | 0.382 | 0.056 | 0.482 |
| 3.61 | 0.759 | 0.372 | 0.052 | 0.452 |

Hop 14 takes the ion from the site of atom 10 in cell [0 0 0] to that of atom 5. At the highest image its neighbours are Fe at 1.80, F at 2.67, F at 2.74, F at 2.78, Fe at 2.97, F at 3.01 Å. The tries that converged had saddles at 0.899, 0.905 and 0.898 eV.

| Path (Å) | x | y | z | Energy (eV) |
| --- | --- | --- | --- | --- |
| 0.00 | 0.993 | 0.119 | 0.896 | 0.472 |
| 0.41 | 0.986 | 0.130 | 0.899 | 0.481 |
| 0.82 | 0.965 | 0.145 | 0.908 | 0.605 |
| 1.24 | 0.927 | 0.148 | 0.918 | 0.830 |
| 1.66 | 0.884 | 0.157 | 0.930 | 0.898 |
| 2.18 | 0.823 | 0.173 | 0.942 | 0.787 |
| 2.70 | 0.765 | 0.183 | 0.954 | 0.556 |
| 3.24 | 0.738 | 0.164 | 0.963 | 0.477 |
| 3.81 | 0.723 | 0.144 | 0.970 | 0.468 |

Hop 15 takes the ion from the site of atom 11 in cell [−1 0 0] to that of atom 6. At the highest image its neighbours are Fe at 1.83, Fe at 2.59, F at 2.65, F at 2.69, F at 2.83, Fe at 2.93 Å. The tries that converged had saddles at 0.871, 0.871 and 0.870 eV.

| Path (Å) | x | y | z | Energy (eV) |
| --- | --- | --- | --- | --- |
| 0.00 | 0.014 | 0.539 | 0.391 | 0.518 |
| 0.50 | 0.051 | 0.527 | 0.397 | 0.516 |
| 1.01 | 0.092 | 0.525 | 0.402 | 0.560 |
| 1.51 | 0.134 | 0.530 | 0.412 | 0.727 |
| 2.02 | 0.163 | 0.549 | 0.426 | 0.870 |
| 2.42 | 0.184 | 0.567 | 0.436 | 0.763 |
| 2.83 | 0.202 | 0.587 | 0.446 | 0.523 |
| 3.25 | 0.205 | 0.605 | 0.452 | 0.433 |
| 3.68 | 0.202 | 0.612 | 0.454 | 0.422 |

Hop 16 takes the ion from the site of atom 19 in cell [0 −1 0] to that of atom 9. At the highest image its neighbours are Fe at 1.81, F at 2.59, F at 2.62, F at 2.71, Fe at 2.86, F at 2.88 Å. The tries that converged had saddles at 1.209, 1.210 and 1.210 eV.

| Path (Å) | x | y | z | Energy (eV) |
| --- | --- | --- | --- | --- |
| 0.00 | 0.487 | -0.024 | 0.101 | 0.578 |
| 0.52 | 0.487 | 0.004 | 0.097 | 0.611 |
| 1.03 | 0.466 | 0.068 | 0.087 | 0.983 |
| 1.53 | 0.435 | 0.134 | 0.075 | 1.209 |
| 1.97 | 0.406 | 0.196 | 0.065 | 1.079 |
| 2.41 | 0.374 | 0.254 | 0.056 | 0.766 |
| 2.84 | 0.331 | 0.304 | 0.048 | 0.562 |
| 3.28 | 0.293 | 0.341 | 0.043 | 0.480 |
| 3.72 | 0.264 | 0.370 | 0.039 | 0.462 |

Hop 17 takes the ion from the site of atom 30 in cell [1 0 0] to that of atom 7. At the highest image its neighbours are Fe at 1.80, F at 2.64, F at 2.72, F at 2.77, Fe at 3.01, F at 3.10 Å. The tries that converged had saddles at 0.938, 0.933 and 0.935 eV.

| Path (Å) | x | y | z | Energy (eV) |
| --- | --- | --- | --- | --- |
| 0.00 | 1.073 | 0.034 | 0.390 | 0.501 |
| 0.49 | 1.041 | 0.073 | 0.396 | 0.506 |
| 0.97 | 1.004 | 0.114 | 0.404 | 0.600 |
| 1.44 | 0.960 | 0.129 | 0.416 | 0.853 |
| 1.89 | 0.914 | 0.144 | 0.428 | 0.933 |
| 2.34 | 0.855 | 0.168 | 0.439 | 0.845 |
| 2.79 | 0.796 | 0.191 | 0.448 | 0.599 |
| 3.24 | 0.752 | 0.203 | 0.456 | 0.426 |
| 3.69 | 0.743 | 0.197 | 0.458 | 0.403 |

Hop 18 takes the ion from the site of atom 14 in cell [0 0 0] to that of atom 5. At the highest image its neighbours are Fe at 1.80, F at 2.60, F at 2.61, F at 2.64, Fe at 2.88, F at 3.09 Å. The tries that converged had saddles at 1.169, 1.170 and 1.170 eV.

| Path (Å) | x | y | z | Energy (eV) |
| --- | --- | --- | --- | --- |
| 0.00 | 0.742 | 0.615 | 0.962 | 0.472 |
| 0.46 | 0.749 | 0.586 | 0.960 | 0.510 |
| 0.92 | 0.758 | 0.529 | 0.958 | 0.725 |
| 1.38 | 0.761 | 0.453 | 0.959 | 1.060 |
| 1.83 | 0.760 | 0.376 | 0.960 | 1.169 |
| 2.30 | 0.755 | 0.300 | 0.962 | 1.028 |
| 2.77 | 0.746 | 0.229 | 0.965 | 0.723 |
| 3.23 | 0.725 | 0.183 | 0.970 | 0.604 |
| 3.71 | 0.710 | 0.147 | 0.973 | 0.580 |

Hop 19 takes the ion from the site of atom 14 in cell [0 0 −1] to that of atom 13. At the highest image its neighbours are Fe at 1.81, F at 2.60, F at 2.64, F at 2.67, Fe at 2.94, Fe at 3.02 Å. The tries that converged had saddles at 1.131, 1.131 and 1.129 eV.

| Path (Å) | x | y | z | Energy (eV) |
| --- | --- | --- | --- | --- |
| 0.00 | 0.749 | 0.620 | -0.033 | 0.521 |
| 0.53 | 0.756 | 0.613 | -0.025 | 0.585 |
| 1.06 | 0.770 | 0.573 | -0.010 | 0.943 |
| 1.60 | 0.780 | 0.520 | 0.006 | 1.129 |
| 2.00 | 0.791 | 0.475 | 0.016 | 1.046 |
| 2.41 | 0.799 | 0.429 | 0.026 | 0.804 |
| 2.80 | 0.790 | 0.399 | 0.035 | 0.644 |
| 3.19 | 0.773 | 0.383 | 0.042 | 0.588 |
| 3.56 | 0.769 | 0.369 | 0.047 | 0.580 |

Hop 20 takes the ion from the site of atom 20 in cell [0 0 0] to that of atom 7. At the highest image its neighbours are Fe at 1.81, F at 2.63, F at 2.65, F at 2.73, Fe at 2.94, F at 2.99 Å. The tries that converged had saddles at 1.113, 1.123 and 1.112 eV.

| Path (Å) | x | y | z | Energy (eV) |
| --- | --- | --- | --- | --- |
| 0.00 | 0.361 | 0.265 | 0.533 | 0.499 |
| 0.60 | 0.384 | 0.244 | 0.530 | 0.540 |
| 1.22 | 0.448 | 0.209 | 0.519 | 0.875 |
| 1.85 | 0.530 | 0.182 | 0.503 | 1.112 |
| 2.29 | 0.585 | 0.166 | 0.492 | 0.997 |
| 2.74 | 0.639 | 0.156 | 0.481 | 0.700 |
| 3.19 | 0.678 | 0.167 | 0.474 | 0.589 |
| 3.63 | 0.698 | 0.183 | 0.468 | 0.562 |
| 4.07 | 0.714 | 0.194 | 0.464 | 0.558 |

Hop 21 takes the ion from the site of atom 25 in cell [0 0 0] to that of atom 23. At the highest image its neighbours are Fe at 1.80, F at 2.61, F at 2.68, F at 2.84, F at 2.99, Fe at 3.01 Å. The tries that converged had saddles at 1.111, 1.111 and 1.112 eV.

| Path (Å) | x | y | z | Energy (eV) |
| --- | --- | --- | --- | --- |
| 0.00 | 0.812 | 0.383 | 0.537 | 0.557 |
| 0.41 | 0.814 | 0.399 | 0.534 | 0.586 |
| 0.82 | 0.809 | 0.440 | 0.528 | 0.748 |
| 1.23 | 0.788 | 0.496 | 0.519 | 1.014 |
| 1.64 | 0.766 | 0.552 | 0.509 | 1.111 |
| 2.09 | 0.747 | 0.603 | 0.497 | 1.027 |
| 2.55 | 0.726 | 0.649 | 0.484 | 0.739 |
| 3.01 | 0.694 | 0.686 | 0.475 | 0.550 |
| 3.46 | 0.664 | 0.710 | 0.469 | 0.517 |

Hop 22 takes the ion from the site of atom 29 in cell [0 0 0] to that of atom 20. At the highest image its neighbours are Fe at 1.81, F at 2.60, F at 2.61, F at 2.76, Fe at 2.80, F at 2.94 Å. The tries that converged had saddles at 1.150, 1.158 and 1.157 eV.

| Path (Å) | x | y | z | Energy (eV) |
| --- | --- | --- | --- | --- |
| 0.00 | 0.041 | 0.441 | 0.615 | 0.557 |
| 0.60 | 0.050 | 0.456 | 0.610 | 0.587 |
| 1.20 | 0.086 | 0.461 | 0.598 | 0.850 |
| 1.78 | 0.154 | 0.433 | 0.584 | 1.150 |
| 2.26 | 0.210 | 0.409 | 0.571 | 1.010 |
| 2.73 | 0.262 | 0.381 | 0.558 | 0.666 |
| 3.22 | 0.301 | 0.340 | 0.549 | 0.488 |
| 3.70 | 0.324 | 0.306 | 0.544 | 0.437 |
| 4.19 | 0.340 | 0.279 | 0.539 | 0.422 |

Hop 23 takes the ion from the site of atom 23 in cell [0 −1 0] to that of atom 7. At the highest image its neighbours are Fe at 1.79, F at 2.68, F at 2.69, F at 2.75, Fe at 3.01, F at 3.08 Å. The tries that converged had saddles at 1.041, 1.042 and 1.039 eV.

| Path (Å) | x | y | z | Energy (eV) |
| --- | --- | --- | --- | --- |
| 0.00 | 0.652 | -0.261 | 0.467 | 0.502 |
| 0.44 | 0.648 | -0.234 | 0.468 | 0.531 |
| 0.88 | 0.652 | -0.182 | 0.469 | 0.731 |
| 1.31 | 0.660 | -0.115 | 0.469 | 0.972 |
| 1.74 | 0.668 | -0.047 | 0.469 | 1.039 |
| 2.24 | 0.675 | 0.034 | 0.468 | 0.944 |
| 2.74 | 0.684 | 0.105 | 0.466 | 0.705 |
| 3.24 | 0.708 | 0.148 | 0.463 | 0.584 |
| 3.74 | 0.732 | 0.180 | 0.462 | 0.559 |

Hop 24 takes the ion from the site of atom 17 in cell [0 0 0] to that of atom 7. At the highest image its neighbours are Fe at 1.83, F at 2.62, F at 2.66, Fe at 2.69, F at 2.79, Fe at 2.86 Å. The tries that converged had saddles at 0.989, 0.969 and 0.970 eV.

| Path (Å) | x | y | z | Energy (eV) |
| --- | --- | --- | --- | --- |
| 0.00 | 0.549 | 0.094 | 0.388 | 0.501 |
| 0.45 | 0.543 | 0.113 | 0.392 | 0.503 |
| 0.91 | 0.534 | 0.143 | 0.399 | 0.562 |
| 1.38 | 0.547 | 0.171 | 0.410 | 0.810 |
| 1.85 | 0.574 | 0.191 | 0.422 | 0.969 |
| 2.35 | 0.601 | 0.209 | 0.435 | 0.797 |
| 2.86 | 0.640 | 0.215 | 0.447 | 0.552 |
| 3.38 | 0.678 | 0.205 | 0.453 | 0.500 |
| 3.92 | 0.708 | 0.201 | 0.457 | 0.509 |

Hop 25 takes the ion from the site of atom 27 in cell [0 0 0] to that of atom 15. At the highest image its neighbours are Fe at 1.80, F at 2.73, F at 2.81, Fe at 2.86, O at 2.91, F at 2.92 Å. The tries that converged had saddles at 1.105, 1.106 and 1.106 eV.

| Path (Å) | x | y | z | Energy (eV) |
| --- | --- | --- | --- | --- |
| 0.00 | 0.011 | 0.406 | 0.125 | 0.463 |
| 0.41 | 0.014 | 0.438 | 0.121 | 0.480 |
| 0.83 | 0.023 | 0.476 | 0.116 | 0.564 |
| 1.27 | 0.034 | 0.530 | 0.113 | 0.779 |
| 1.73 | 0.043 | 0.599 | 0.112 | 1.026 |
| 2.18 | 0.046 | 0.673 | 0.110 | 1.105 |
| 2.74 | 0.043 | 0.768 | 0.107 | 0.851 |
| 3.29 | 0.030 | 0.848 | 0.108 | 0.502 |
| 3.83 | 0.014 | 0.884 | 0.110 | 0.453 |

Hop 26 takes the ion from the site of atom 26 in cell [0 −1 0] to that of atom 9. At the highest image its neighbours are Fe at 1.79, F at 2.61, F at 2.72, F at 2.74, Fe at 3.04, F at 3.09 Å. The tries that converged had saddles at 1.084, 1.082 and 1.091 eV.

| Path (Å) | x | y | z | Energy (eV) |
| --- | --- | --- | --- | --- |
| 0.00 | 0.296 | -0.126 | 0.026 | 0.577 |
| 0.33 | 0.299 | -0.111 | 0.025 | 0.596 |
| 0.67 | 0.297 | -0.076 | 0.023 | 0.701 |
| 1.00 | 0.285 | -0.021 | 0.022 | 0.904 |
| 1.34 | 0.274 | 0.038 | 0.021 | 1.041 |
| 1.68 | 0.267 | 0.098 | 0.020 | 1.082 |
| 2.29 | 0.274 | 0.195 | 0.022 | 0.915 |
| 2.90 | 0.274 | 0.288 | 0.026 | 0.544 |
| 3.51 | 0.251 | 0.361 | 0.034 | 0.471 |

Hop 27 takes the ion from the site of atom 31 in cell [1 0 0] to that of atom 11. At the highest image its neighbours are Fe at 1.84, Pd at 2.54, F at 2.77, O at 2.83, F at 2.84, Pd at 3.09 Å. The tries that converged had saddles at 0.744, 0.751 and 0.741 eV.

| Path (Å) | x | y | z | Energy (eV) |
| --- | --- | --- | --- | --- |
| 0.00 | 1.381 | 0.494 | 0.317 | 0.425 |
| 0.57 | 1.357 | 0.513 | 0.318 | 0.436 |
| 1.13 | 1.298 | 0.544 | 0.324 | 0.560 |
| 1.67 | 1.229 | 0.560 | 0.338 | 0.741 |
| 2.20 | 1.163 | 0.578 | 0.351 | 0.584 |
| 2.72 | 1.101 | 0.592 | 0.365 | 0.220 |
| 3.24 | 1.048 | 0.583 | 0.372 | 0.060 |
| 3.76 | 1.017 | 0.570 | 0.376 | 0.015 |
| 4.28 | 0.990 | 0.564 | 0.378 | 0.005 |

Hop 28 takes the ion from the site of atom 30 in cell [1 0 0] to that of atom 17. At the highest image its neighbours are Fe at 1.80, F at 2.61, F at 2.64, F at 2.75, O at 2.92, Fe at 2.97 Å. The tries that converged had saddles at 1.083, 1.081 and 1.080 eV.

| Path (Å) | x | y | z | Energy (eV) |
| --- | --- | --- | --- | --- |
| 0.00 | 1.071 | 0.020 | 0.383 | 0.506 |
| 0.40 | 1.036 | 0.035 | 0.381 | 0.506 |
| 0.81 | 0.992 | 0.053 | 0.378 | 0.561 |
| 1.23 | 0.931 | 0.071 | 0.375 | 0.748 |
| 1.67 | 0.866 | 0.073 | 0.374 | 1.009 |
| 2.11 | 0.796 | 0.075 | 0.374 | 1.080 |
| 2.63 | 0.707 | 0.082 | 0.374 | 0.881 |
| 3.15 | 0.624 | 0.080 | 0.376 | 0.476 |
| 3.66 | 0.581 | 0.073 | 0.379 | 0.403 |

Hop 29 takes the ion from the site of atom 20 in cell [0 1 0] to that of atom 12. At the highest image its neighbours are Fe at 1.81, F at 2.59, F at 2.63, F at 2.71, Fe at 2.82, F at 3.00 Å. The tries that converged had saddles at 1.186, 1.184 and 1.184 eV.

| Path (Å) | x | y | z | Energy (eV) |
| --- | --- | --- | --- | --- |
| 0.00 | 0.368 | 1.261 | 0.538 | 0.510 |
| 0.49 | 0.386 | 1.242 | 0.542 | 0.530 |
| 0.96 | 0.419 | 1.198 | 0.549 | 0.716 |
| 1.42 | 0.445 | 1.136 | 0.559 | 1.049 |
| 1.89 | 0.468 | 1.073 | 0.571 | 1.184 |
| 2.39 | 0.486 | 1.017 | 0.584 | 1.010 |
| 2.90 | 0.490 | 0.966 | 0.598 | 0.675 |
| 3.41 | 0.466 | 0.945 | 0.607 | 0.580 |
| 3.91 | 0.442 | 0.937 | 0.615 | 0.558 |

Hop 30 takes the ion from the site of atom 27 in cell [0 0 0] to that of atom 9. At the highest image its neighbours are Fe at 1.82, Fe at 2.58, F at 2.58, F at 2.59, F at 2.63, F at 2.97 Å. The tries that converged had saddles at 1.199, 1.207 and 1.200 eV.

| Path (Å) | x | y | z | Energy (eV) |
| --- | --- | --- | --- | --- |
| 0.00 | 0.017 | 0.377 | 0.125 | 0.581 |
| 0.55 | 0.033 | 0.408 | 0.116 | 0.623 |
| 1.09 | 0.045 | 0.442 | 0.106 | 0.724 |
| 1.62 | 0.067 | 0.468 | 0.092 | 0.965 |
| 2.14 | 0.116 | 0.459 | 0.077 | 1.199 |
| 2.63 | 0.169 | 0.444 | 0.063 | 1.020 |
| 3.12 | 0.217 | 0.423 | 0.051 | 0.631 |
| 3.58 | 0.238 | 0.402 | 0.043 | 0.483 |
| 4.04 | 0.246 | 0.387 | 0.038 | 0.453 |

Hop 31 takes the ion from the site of atom 23 in cell [0 0 0] to that of atom 6. At the highest image its neighbours are Fe at 1.80, F at 2.62, F at 2.69, F at 2.69, F at 2.97, Fe at 2.98 Å. The tries that converged had saddles at 1.109, 1.107 and 1.106 eV.

| Path (Å) | x | y | z | Energy (eV) |
| --- | --- | --- | --- | --- |
| 0.00 | 0.633 | 0.727 | 0.462 | 0.517 |
| 0.49 | 0.608 | 0.724 | 0.459 | 0.546 |
| 0.96 | 0.560 | 0.719 | 0.455 | 0.718 |
| 1.42 | 0.493 | 0.710 | 0.453 | 1.007 |
| 1.87 | 0.424 | 0.699 | 0.452 | 1.106 |
| 2.36 | 0.343 | 0.694 | 0.453 | 0.979 |
| 2.85 | 0.271 | 0.685 | 0.454 | 0.689 |
| 3.32 | 0.233 | 0.660 | 0.456 | 0.581 |
| 3.78 | 0.214 | 0.635 | 0.457 | 0.557 |

Hop 32 takes the ion from the site of atom 22 in cell [0 0 0] to that of atom 20. At the highest image its neighbours are Fe at 1.80, F at 2.62, F at 2.67, F at 2.72, F at 2.92, Fe at 3.01 Å. The tries that converged had saddles at 1.153, 1.154 and 1.156 eV.

| Path (Å) | x | y | z | Energy (eV) |
| --- | --- | --- | --- | --- |
| 0.00 | 0.267 | 0.799 | 0.540 | 0.560 |
| 0.43 | 0.268 | 0.775 | 0.542 | 0.584 |
| 0.87 | 0.270 | 0.722 | 0.545 | 0.760 |
| 1.32 | 0.279 | 0.646 | 0.546 | 1.064 |
| 1.78 | 0.289 | 0.565 | 0.547 | 1.153 |
| 2.28 | 0.298 | 0.477 | 0.547 | 1.012 |
| 2.79 | 0.312 | 0.393 | 0.545 | 0.682 |
| 3.31 | 0.341 | 0.324 | 0.541 | 0.534 |
| 3.85 | 0.362 | 0.275 | 0.536 | 0.500 |

Hop 33 takes the ion from the site of atom 26 in cell [0 0 1] to that of atom 14. At the highest image its neighbours are Fe at 1.80, F at 2.62, F at 2.67, F at 2.69, F at 2.91, Fe at 2.95 Å. The tries that converged had saddles at 1.128, 1.123 and 1.123 eV.

| Path (Å) | x | y | z | Energy (eV) |
| --- | --- | --- | --- | --- |
| 0.00 | 0.307 | 0.868 | 1.024 | 0.580 |
| 0.52 | 0.350 | 0.858 | 1.021 | 0.638 |
| 1.04 | 0.424 | 0.834 | 1.013 | 0.957 |
| 1.56 | 0.501 | 0.801 | 1.002 | 1.123 |
| 2.00 | 0.564 | 0.773 | 0.992 | 1.027 |
| 2.44 | 0.625 | 0.740 | 0.982 | 0.740 |
| 2.87 | 0.678 | 0.695 | 0.976 | 0.558 |
| 3.29 | 0.715 | 0.654 | 0.971 | 0.492 |
| 3.70 | 0.739 | 0.622 | 0.966 | 0.475 |

Hop 34 takes the ion from the site of atom 16 in cell [0 −1 0] to that of atom 10. At the highest image its neighbours are Fe at 1.79, F at 2.62, F at 2.62, O at 2.80, F at 2.87, Fe at 3.08 Å. The tries that converged had saddles at 1.117, 1.115 and 1.116 eV.

| Path (Å) | x | y | z | Energy (eV) |
| --- | --- | --- | --- | --- |
| 0.00 | 0.996 | -0.375 | 0.872 | 0.469 |
| 0.56 | 1.027 | -0.342 | 0.870 | 0.554 |
| 1.11 | 1.032 | -0.257 | 0.869 | 0.998 |
| 1.65 | 1.026 | -0.169 | 0.870 | 1.115 |
| 2.06 | 1.032 | -0.109 | 0.872 | 1.055 |
| 2.47 | 1.039 | -0.053 | 0.875 | 0.838 |
| 2.89 | 1.036 | 0.004 | 0.879 | 0.570 |
| 3.33 | 1.021 | 0.051 | 0.885 | 0.477 |
| 3.79 | 1.006 | 0.090 | 0.890 | 0.453 |

Hop 35 takes the ion from the site of atom 25 in cell [−1 0 0] to that of atom 20. At the highest image its neighbours are Fe at 1.80, F at 2.63, F at 2.72, F at 2.76, F at 2.93, F at 2.99 Å. The tries that converged had saddles at 1.080, 1.079 and 1.081 eV.

| Path (Å) | x | y | z | Energy (eV) |
| --- | --- | --- | --- | --- |
| 0.00 | -0.177 | 0.373 | 0.539 | 0.557 |
| 0.57 | -0.126 | 0.364 | 0.535 | 0.645 |
| 1.12 | -0.036 | 0.351 | 0.532 | 0.953 |
| 1.67 | 0.061 | 0.338 | 0.531 | 1.079 |
| 2.07 | 0.133 | 0.329 | 0.530 | 1.011 |
| 2.46 | 0.200 | 0.321 | 0.530 | 0.802 |
| 2.84 | 0.262 | 0.305 | 0.531 | 0.613 |
| 3.22 | 0.305 | 0.285 | 0.532 | 0.539 |
| 3.60 | 0.339 | 0.266 | 0.533 | 0.518 |

Hop 36 takes the ion from the site of atom 21 in cell [0 0 0] to that of atom 14. At the highest image its neighbours are Fe at 1.80, F at 2.61, F at 2.68, F at 2.70, Fe at 3.07, F at 3.12 Å. The tries that converged had saddles at 1.154, 1.152 and 1.152 eV.

| Path (Å) | x | y | z | Energy (eV) |
| --- | --- | --- | --- | --- |
| 0.00 | 0.245 | 0.648 | 0.949 | 0.581 |
| 0.56 | 0.294 | 0.648 | 0.947 | 0.697 |
| 1.11 | 0.386 | 0.630 | 0.945 | 1.050 |
| 1.65 | 0.481 | 0.619 | 0.945 | 1.152 |
| 2.01 | 0.541 | 0.623 | 0.947 | 1.087 |
| 2.38 | 0.595 | 0.630 | 0.949 | 0.889 |
| 2.76 | 0.650 | 0.633 | 0.953 | 0.649 |
| 3.15 | 0.695 | 0.625 | 0.958 | 0.546 |
| 3.56 | 0.727 | 0.621 | 0.963 | 0.522 |

Hop 37 takes the ion from the site of atom 15 in cell [1 −1 0] to that of atom 13. At the highest image its neighbours are Fe at 1.79, F at 2.61, F at 2.65, F at 2.72, F at 3.01, Fe at 3.02 Å. The tries that converged had saddles at 1.017, 1.014 and 1.015 eV.

| Path (Å) | x | y | z | Energy (eV) |
| --- | --- | --- | --- | --- |
| 0.00 | 0.995 | -0.100 | 0.107 | 0.523 |
| 0.48 | 0.950 | -0.050 | 0.104 | 0.542 |
| 0.97 | 0.902 | 0.009 | 0.098 | 0.642 |
| 1.44 | 0.868 | 0.072 | 0.089 | 0.915 |
| 1.90 | 0.840 | 0.134 | 0.079 | 1.014 |
| 2.35 | 0.813 | 0.198 | 0.070 | 0.940 |
| 2.80 | 0.788 | 0.258 | 0.060 | 0.716 |
| 3.25 | 0.764 | 0.317 | 0.054 | 0.502 |
| 3.69 | 0.758 | 0.345 | 0.052 | 0.465 |

Hop 38 takes the ion from the site of atom 29 in cell [1 0 0] to that of atom 8. At the highest image its neighbours are Fe at 1.81, F at 2.62, Fe at 2.78, F at 2.86, O at 2.87, F at 2.98 Å. The tries that converged had saddles at 1.081, 1.081 and 1.077 eV.

| Path (Å) | x | y | z | Energy (eV) |
| --- | --- | --- | --- | --- |
| 0.00 | 1.028 | 0.450 | 0.617 | 0.403 |
| 0.51 | 1.020 | 0.481 | 0.613 | 0.443 |
| 1.01 | 1.020 | 0.534 | 0.610 | 0.635 |
| 1.52 | 1.015 | 0.615 | 0.609 | 0.957 |
| 2.02 | 1.005 | 0.704 | 0.609 | 1.077 |
| 2.53 | 0.999 | 0.790 | 0.607 | 0.880 |
| 3.04 | 0.975 | 0.875 | 0.609 | 0.543 |
| 3.56 | 0.941 | 0.936 | 0.613 | 0.443 |
| 4.09 | 0.915 | 0.981 | 0.616 | 0.426 |

Hop 39 takes the ion from the site of atom 32 in cell [0 0 0] to that of atom 10. At the highest image its neighbours are Fe at 1.79, F at 2.53, F at 2.57, F at 2.60, Fe at 2.83, F at 3.18 Å. The tries that converged had saddles at 1.222, 1.221 and 1.218 eV.

| Path (Å) | x | y | z | Energy (eV) |
| --- | --- | --- | --- | --- |
| 0.00 | 0.520 | 0.044 | 0.896 | 0.468 |
| 0.54 | 0.553 | 0.069 | 0.892 | 0.487 |
| 1.09 | 0.600 | 0.103 | 0.888 | 0.605 |
| 1.62 | 0.680 | 0.122 | 0.886 | 1.003 |
| 2.15 | 0.763 | 0.127 | 0.886 | 1.218 |
| 2.61 | 0.838 | 0.126 | 0.886 | 1.090 |
| 3.06 | 0.907 | 0.123 | 0.885 | 0.748 |
| 3.52 | 0.966 | 0.112 | 0.888 | 0.500 |
| 3.98 | 0.989 | 0.115 | 0.890 | 0.461 |

Hop 40 takes the ion from the site of atom 30 in cell [1 1 0] to that of atom 11. At the highest image its neighbours are Fe at 1.79, F at 2.59, F at 2.62, F at 2.62, Fe at 2.89, O at 3.04 Å. The tries that converged had saddles at 1.129, 1.128 and 1.125 eV.

| Path (Å) | x | y | z | Energy (eV) |
| --- | --- | --- | --- | --- |
| 0.00 | 1.097 | 1.001 | 0.383 | 0.425 |
| 0.53 | 1.092 | 0.982 | 0.380 | 0.461 |
| 1.05 | 1.087 | 0.935 | 0.376 | 0.682 |
| 1.55 | 1.078 | 0.867 | 0.374 | 1.027 |
| 2.05 | 1.065 | 0.795 | 0.372 | 1.125 |
| 2.62 | 1.055 | 0.710 | 0.372 | 0.940 |
| 3.18 | 1.023 | 0.641 | 0.374 | 0.564 |
| 3.74 | 0.984 | 0.597 | 0.378 | 0.432 |
| 4.30 | 0.963 | 0.562 | 0.383 | 0.403 |

Hop 41 takes the ion from the site of atom 7 in cell [0 0 0] to that of atom 6. At the highest image its neighbours are Fe at 1.80, F at 2.66, F at 2.70, F at 2.85, F at 2.96, Fe at 3.12 Å. The tries that converged had saddles at 1.098, 1.100 and 1.102 eV.

| Path (Å) | x | y | z | Energy (eV) |
| --- | --- | --- | --- | --- |
| 0.00 | 0.730 | 0.194 | 0.462 | 0.517 |
| 0.57 | 0.677 | 0.225 | 0.456 | 0.540 |
| 1.15 | 0.612 | 0.266 | 0.451 | 0.676 |
| 1.74 | 0.525 | 0.340 | 0.449 | 0.998 |
| 2.31 | 0.431 | 0.425 | 0.448 | 1.098 |
| 2.79 | 0.350 | 0.496 | 0.449 | 0.996 |
| 3.27 | 0.273 | 0.563 | 0.451 | 0.706 |
| 3.77 | 0.226 | 0.605 | 0.455 | 0.541 |
| 4.29 | 0.201 | 0.623 | 0.458 | 0.502 |

Hop 42 takes the ion from the site of atom 21 in cell [0 0 0] to that of atom 5. At the highest image its neighbours are Fe at 1.80, F at 2.67, F at 2.70, F at 2.73, F at 2.91, Fe at 2.94 Å. The tries that converged had saddles at 1.078, 1.074 and 1.074 eV.

| Path (Å) | x | y | z | Energy (eV) |
| --- | --- | --- | --- | --- |
| 0.00 | 0.240 | 0.647 | 0.949 | 0.472 |
| 0.70 | 0.268 | 0.596 | 0.948 | 0.564 |
| 1.39 | 0.355 | 0.495 | 0.949 | 0.954 |
| 2.08 | 0.459 | 0.382 | 0.951 | 1.074 |
| 2.53 | 0.523 | 0.313 | 0.954 | 0.997 |
| 2.98 | 0.584 | 0.249 | 0.958 | 0.777 |
| 3.44 | 0.633 | 0.202 | 0.964 | 0.623 |
| 3.93 | 0.677 | 0.164 | 0.970 | 0.545 |
| 4.43 | 0.717 | 0.132 | 0.977 | 0.520 |

Hop 43 takes the ion from the site of atom 7 in cell [−1 1 0] to that of atom 6. At the highest image its neighbours are Fe at 1.79, F at 2.64, F at 2.66, F at 2.67, F at 2.87, Fe at 3.07 Å. The tries that converged had saddles at 1.266, 1.269 and 1.269 eV.

| Path (Å) | x | y | z | Energy (eV) |
| --- | --- | --- | --- | --- |
| 0.00 | -0.283 | 1.211 | 0.458 | 0.517 |
| 0.56 | -0.249 | 1.179 | 0.464 | 0.573 |
| 1.13 | -0.201 | 1.125 | 0.469 | 0.778 |
| 1.70 | -0.120 | 1.039 | 0.471 | 1.147 |
| 2.26 | -0.035 | 0.944 | 0.472 | 1.266 |
| 2.88 | 0.057 | 0.836 | 0.471 | 1.085 |
| 3.52 | 0.137 | 0.733 | 0.468 | 0.690 |
| 4.17 | 0.179 | 0.653 | 0.461 | 0.541 |
| 4.85 | 0.214 | 0.597 | 0.455 | 0.500 |

Hop 44 takes the ion from the site of atom 21 in cell [1 −1 0] to that of atom 5. At the highest image its neighbours are Fe at 1.78, F at 2.58, F at 2.64, F at 2.64, F at 2.94, F at 2.98 Å. The tries that converged had saddles at 1.315, 1.313 and 1.315 eV.

| Path (Å) | x | y | z | Energy (eV) |
| --- | --- | --- | --- | --- |
| 0.00 | 1.265 | -0.393 | 0.945 | 0.472 |
| 0.51 | 1.241 | -0.357 | 0.950 | 0.507 |
| 1.02 | 1.201 | -0.303 | 0.957 | 0.628 |
| 1.54 | 1.139 | -0.237 | 0.964 | 0.872 |
| 2.08 | 1.060 | -0.160 | 0.969 | 1.202 |
| 2.61 | 0.973 | -0.081 | 0.973 | 1.313 |
| 3.36 | 0.849 | 0.031 | 0.976 | 1.101 |
| 4.09 | 0.737 | 0.121 | 0.976 | 0.613 |
| 4.81 | 0.676 | 0.151 | 0.974 | 0.520 |

Hop 45 takes the ion from the site of atom 29 in cell [1 0 0] to that of atom 12. At the highest image its neighbours are Fe at 1.83, F at 2.62, F at 2.68, F at 2.75, F at 2.78, Fe at 2.88 Å. The tries that converged had saddles at 1.386, 1.385 and 1.389 eV.

| Path (Å) | x | y | z | Energy (eV) |
| --- | --- | --- | --- | --- |
| 0.00 | 1.054 | 0.416 | 0.615 | 0.507 |
| 0.67 | 1.014 | 0.449 | 0.609 | 0.494 |
| 1.37 | 0.971 | 0.473 | 0.604 | 0.471 |
| 2.07 | 0.903 | 0.507 | 0.599 | 0.533 |
| 2.76 | 0.802 | 0.573 | 0.595 | 0.929 |
| 3.44 | 0.691 | 0.679 | 0.594 | 1.385 |
| 4.25 | 0.556 | 0.803 | 0.597 | 0.788 |
| 5.05 | 0.479 | 0.872 | 0.604 | 0.465 |
| 5.84 | 0.436 | 0.898 | 0.611 | 0.424 |

Hop 46 takes the ion from the site of atom 28 in cell [0 0 0] to that of atom 10. At the highest image its neighbours are Pd at 2.04, Fe at 2.36, O at 2.64, F at 2.77, F at 2.92, Pd at 2.97 Å.

| Path (Å) | x | y | z | Energy (eV) |
| --- | --- | --- | --- | --- |
| 0.00 | 0.483 | 0.405 | 0.824 | 0.468 |
| 0.66 | 0.504 | 0.384 | 0.826 | 0.492 |
| 1.32 | 0.551 | 0.365 | 0.828 | 0.712 |
| 1.98 | 0.643 | 0.368 | 0.828 | 1.310 |
| 2.62 | 0.739 | 0.365 | 0.830 | 1.606 |
| 3.46 | 0.832 | 0.291 | 0.851 | 1.300 |
| 4.30 | 0.896 | 0.192 | 0.871 | 0.534 |
| 5.12 | 0.961 | 0.138 | 0.884 | 0.086 |
| 5.95 | 0.994 | 0.118 | 0.889 | 0.043 |

Hop 47 takes the ion from the site of atom 27 in cell [1 0 0] to that of atom 19. At the highest image its neighbours are Fe at 1.83, F at 2.54, F at 2.68, F at 2.75, F at 2.76, Fe at 2.81 Å. The tries that converged had saddles at 1.539, 1.536 and 1.536 eV.

| Path (Å) | x | y | z | Energy (eV) |
| --- | --- | --- | --- | --- |
| 0.00 | 1.037 | 0.334 | 0.128 | 0.462 |
| 0.70 | 0.984 | 0.368 | 0.124 | 0.511 |
| 1.40 | 0.927 | 0.419 | 0.115 | 0.616 |
| 2.09 | 0.872 | 0.484 | 0.103 | 0.742 |
| 2.78 | 0.797 | 0.568 | 0.094 | 1.096 |
| 3.46 | 0.694 | 0.680 | 0.090 | 1.536 |
| 4.21 | 0.576 | 0.801 | 0.090 | 1.005 |
| 4.95 | 0.510 | 0.896 | 0.093 | 0.521 |
| 5.67 | 0.489 | 0.941 | 0.094 | 0.453 |

Hop 48 takes the ion from the site of atom 31 in cell [0 −1 0] to that of atom 30. At the highest image its neighbours are Fe at 1.88, F at 2.45, Fe at 2.55, F at 2.61, F at 2.72, O at 3.07 Å. The tries that converged had saddles at 1.524, 1.047 and 1.521 eV.

| Path (Å) | x | y | z | Energy (eV) |
| --- | --- | --- | --- | --- |
| 0.00 | 0.395 | -0.513 | 0.318 | 0.403 |
| 0.64 | 0.365 | -0.492 | 0.321 | 0.423 |
| 1.27 | 0.299 | -0.449 | 0.328 | 0.617 |
| 1.91 | 0.227 | -0.402 | 0.342 | 0.934 |
| 2.55 | 0.163 | -0.358 | 0.357 | 1.000 |
| 3.19 | 0.140 | -0.334 | 0.366 | 0.913 |
| 3.83 | 0.130 | -0.252 | 0.370 | 1.047 |
| 5.04 | 0.113 | -0.080 | 0.375 | 0.241 |
| 6.26 | 0.105 | -0.001 | 0.384 | 0.005 |

Hop 49 takes the ion from the site of atom 28 in cell [0 0 0] to that of atom 18. At the highest image its neighbours are Pd at 2.02, Pd at 2.26, Pd at 2.29, O at 2.77, Pd at 2.79, O at 2.88 Å. The tries that converged had saddles at 2.159, 2.171 and 2.492 eV.

| Path (Å) | x | y | z | Energy (eV) |
| --- | --- | --- | --- | --- |
| 0.00 | 0.479 | 0.395 | 0.831 | 0.000 |
| 0.85 | 0.555 | 0.273 | 0.832 | 0.145 |
| 1.70 | 0.607 | 0.181 | 0.826 | 0.753 |
| 2.56 | 0.658 | 0.173 | 0.812 | 1.862 |
| 3.43 | 0.672 | 0.230 | 0.789 | 2.159 |
| 4.63 | 0.650 | 0.349 | 0.758 | 1.971 |
| 5.84 | 0.639 | 0.398 | 0.725 | 1.841 |
| 7.06 | 0.647 | 0.495 | 0.693 | 0.388 |
| 8.30 | 0.619 | 0.510 | 0.675 | 0.039 |

A hop's forward barrier is its saddle less its start, and its backward one the saddle less its end. The last column is the furthest that any other atom ends from where it began, which is large when the hop rearranges its surroundings.

| Hop | Length (Å) | Start (eV) | Saddle (eV) | End (eV) | Forward (eV) | Back (eV) | Steps | Others move (Å) |
| --- | --- | --- | --- | --- | --- | --- | --- | --- |
| 1 | 2.60 | 0.424 | 1.018 | 0.509 | 0.594 | 0.510 | 64 | 0.45 |
| 2 | 2.61 | 0.511 | 0.646 | 0.006 | 0.135 | 0.640 | 64 | 0.33 |
| 3 | 2.62 | 0.454 | 1.017 | 0.461 | 0.563 | 0.555 | 55 | 0.41 |
| 4 | 2.65 | 0.520 | 0.924 | 0.471 | 0.404 | 0.453 | 78 | 0.38 |
| 5 | 2.67 | 0.462 | 0.665 | 0.040 | 0.203 | 0.624 | 75 | 0.39 |
| 6 | 2.67 | 0.465 | 0.997 | 0.462 | 0.532 | 0.535 | 72 | 0.56 |
| 7 | 2.68 | 0.516 | 0.949 | 0.500 | 0.434 | 0.449 | 84 | 0.36 |
| 8 | 2.68 | 0.461 | 0.963 | 0.472 | 0.502 | 0.492 | 60 | 0.34 |
| 9 | 2.68 | 0.456 | 0.736 | 0.039 | 0.280 | 0.697 | 75 | 0.46 |
| 10 | 2.69 | 0.517 | 0.943 | 0.403 | 0.427 | 0.541 | 99 | 0.50 |
| 11 | 2.69 | 0.581 | 1.066 | 0.522 | 0.485 | 0.544 | 52 | 0.39 |
| 12 | 2.69 | 0.403 | 0.965 | 0.508 | 0.562 | 0.457 | 62 | 0.58 |
| 13 | 2.69 | 0.521 | 0.860 | 0.452 | 0.339 | 0.408 | 65 | 0.50 |
| 14 | 2.69 | 0.472 | 0.898 | 0.468 | 0.426 | 0.430 | 75 | 0.48 |
| 15 | 2.70 | 0.518 | 0.870 | 0.422 | 0.353 | 0.448 | 76 | 0.34 |
| 16 | 2.70 | 0.578 | 1.209 | 0.462 | 0.631 | 0.747 | 72 | 0.35 |
| 17 | 2.71 | 0.501 | 0.933 | 0.403 | 0.432 | 0.530 | 78 | 0.48 |
| 18 | 2.71 | 0.472 | 1.169 | 0.580 | 0.697 | 0.589 | 40 | 0.36 |
| 19 | 2.71 | 0.521 | 1.129 | 0.580 | 0.607 | 0.549 | 74 | 0.39 |
| 20 | 2.72 | 0.499 | 1.112 | 0.558 | 0.612 | 0.553 | 93 | 0.35 |
| 21 | 2.72 | 0.557 | 1.111 | 0.517 | 0.554 | 0.594 | 70 | 0.36 |
| 22 | 2.72 | 0.557 | 1.150 | 0.422 | 0.593 | 0.729 | 113 | 0.39 |
| 23 | 2.72 | 0.502 | 1.039 | 0.559 | 0.537 | 0.480 | 66 | 0.42 |
| 24 | 2.72 | 0.501 | 0.969 | 0.509 | 0.468 | 0.459 | 77 | 0.33 |
| 25 | 2.72 | 0.463 | 1.105 | 0.453 | 0.642 | 0.652 | 71 | 0.61 |
| 26 | 2.73 | 0.577 | 1.082 | 0.471 | 0.506 | 0.611 | 76 | 0.41 |
| 27 | 2.73 | 0.425 | 0.741 | 0.005 | 0.317 | 0.736 | 97 | 0.40 |
| 28 | 2.73 | 0.506 | 1.080 | 0.403 | 0.574 | 0.677 | 70 | 0.47 |
| 29 | 2.74 | 0.510 | 1.184 | 0.558 | 0.674 | 0.626 | 66 | 0.36 |
| 30 | 2.74 | 0.581 | 1.199 | 0.453 | 0.618 | 0.746 | 72 | 0.45 |
| 31 | 2.74 | 0.517 | 1.106 | 0.557 | 0.590 | 0.549 | 64 | 0.36 |
| 32 | 2.75 | 0.560 | 1.153 | 0.500 | 0.593 | 0.653 | 88 | 0.38 |
| 33 | 2.75 | 0.580 | 1.123 | 0.475 | 0.543 | 0.648 | 74 | 0.37 |
| 34 | 2.75 | 0.469 | 1.115 | 0.453 | 0.647 | 0.663 | 70 | 0.45 |
| 35 | 2.75 | 0.557 | 1.079 | 0.518 | 0.522 | 0.560 | 71 | 0.40 |
| 36 | 2.75 | 0.581 | 1.152 | 0.522 | 0.571 | 0.630 | 72 | 0.38 |
| 37 | 2.75 | 0.523 | 1.014 | 0.465 | 0.491 | 0.549 | 58 | 0.48 |
| 38 | 2.76 | 0.403 | 1.077 | 0.426 | 0.675 | 0.652 | 66 | 0.60 |
| 39 | 2.77 | 0.468 | 1.218 | 0.461 | 0.750 | 0.757 | 77 | 0.47 |
| 40 | 2.78 | 0.425 | 1.125 | 0.403 | 0.700 | 0.722 | 88 | 0.45 |
| 41 | 2.80 | 0.517 | 1.098 | 0.502 | 0.581 | 0.596 | 54 | 0.48 |
| 42 | 2.84 | 0.472 | 1.074 | 0.520 | 0.602 | 0.554 | 59 | 0.57 |
| 43 | 2.92 | 0.517 | 1.266 | 0.500 | 0.749 | 0.766 | 92 | 0.63 |
| 44 | 2.97 | 0.472 | 1.313 | 0.520 | 0.840 | 0.792 | 98 | 0.48 |
| 45 | 3.12 | 0.507 | 1.385 | 0.424 | 0.877 | 0.961 | 87 | 0.53 |
| 46 | 3.14 | 0.468 | 1.606 | 0.043 | 1.138 | 1.563 | 91 | 0.43 |
| 47 | 3.20 | 0.462 | 1.536 | 0.453 | 1.073 | 1.083 | 65 | 0.61 |
| 48 | 3.20 | 0.403 | 1.047 | 0.005 | 0.644 | 1.043 | 184 | 0.46 |
| 49 | 3.98 | 0.000 | 2.159 | 0.039 | 2.159 | 2.120 | 99 | 0.42 |

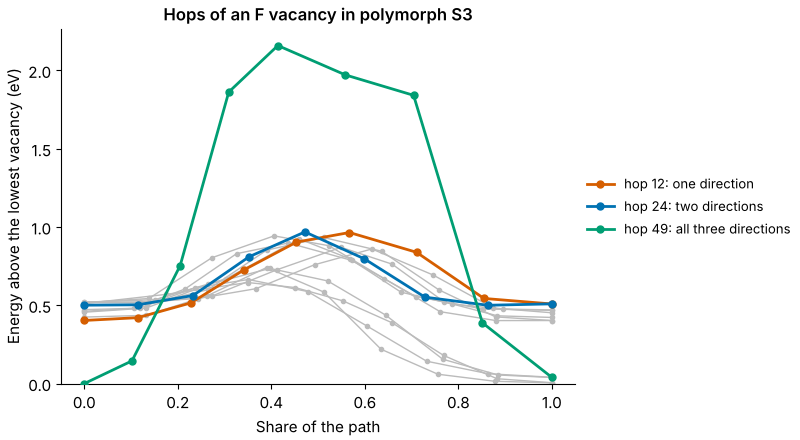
The energy along the ten lowest hops of an F vacancy in polymorph S3, and 3 more that open a way across, with a point for each image of the band. The coloured ones are those that first open a way across the crystal.

The ends also give a vacancy's energy on each kind of site. Where the lowest and highest differ, the vacancy can relax in more than one way.

| Atoms | Lowest end (eV) | Highest end (eV) |
| --- | --- | --- |
| 18 and 31 | 0.000 | 0.006 |
| 24 and 28 | 0.039 | 0.043 |
| 8 and 30 | 0.403 | 0.403 |
| 11 and 29 | 0.422 | 0.426 |
| 16 and 27 | 0.452 | 0.456 |
| 19 and 32 | 0.461 | 0.462 |
| 10 and 15 | 0.463 | 0.469 |
| 5 and 26 | 0.471 | 0.475 |
| 7 and 22 | 0.499 | 0.502 |
| 12 and 17 | 0.506 | 0.511 |
| 6 and 25 | 0.516 | 0.518 |
| 13 and 21 | 0.520 | 0.523 |
| 20 and 23 | 0.557 | 0.560 |
| 9 and 14 | 0.577 | 0.581 |

An easy hop may only rattle a vacancy between two sites. So the hops and their copies under the symmetry were added in order of their saddles, until they joined a site to its own image in another cell. That saddle, measured from the lowest vacancy, is the barrier to crossing the crystal.

| Crosses | Barrier (eV) | Set by hop |
| --- | --- | --- |
| along [0 1 0] | 0.965 | 12 |
| within the (0 0 1) planes | 0.969 | 24 |
| in all three directions | 2.159 | 49 |

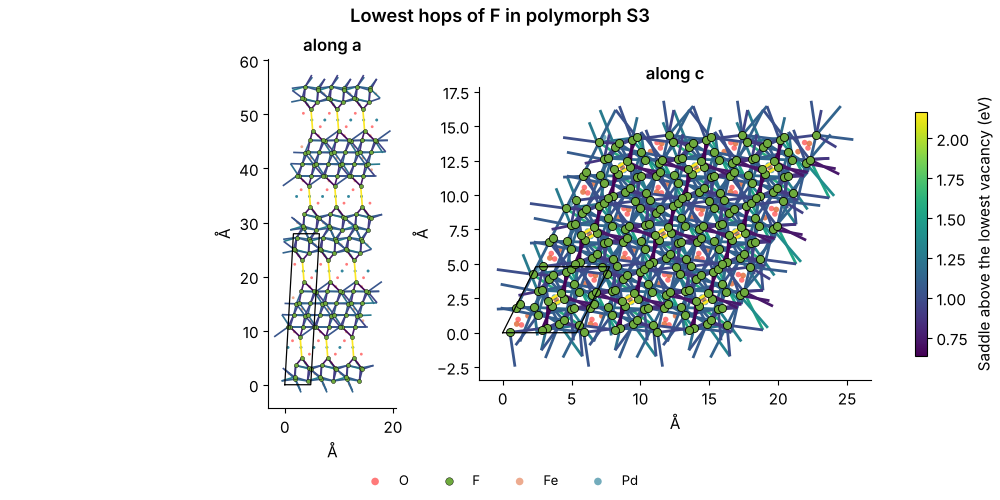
The F sites of polymorph S3 (outlined) and the hops between them whose saddles lie at most 2.16 eV above the lowest vacancy, drawn as straight lines and coloured by that height. They cross the crystal in all three directions. The black outline is the smallest cell (a, b, c = 5.38, 5.38, 28.09 Å; α, β, γ = 85°, 85°, 63°), whose axes needn't be the conventional cell's. Hops that overlap in projection may lie at different depths.

A vacancy's strain and charge reach its images, so the limiting hops were found again in 4×4×1 cells (800 sites, 19.1 Å wide). The largest of the changes in a hop's forward barrier, its backward barrier and its saddle's height above the band's lowest point is taken as the error, or 0.01 eV if it's less.

| Hop | The band's energies in the larger box (eV) | Forward and back there (eV) | In the first box (eV) |
| --- | --- | --- | --- |
| 12 | 0.000, 0.016, 0.105, 0.315, 0.496, 0.560, 0.427, 0.134, 0.101 | 0.560, 0.459 | 0.562, 0.457 |
| 24 | 0.000, 0.011, 0.085, 0.343, 0.487, 0.315, 0.058, 0.002, 0.005 | 0.487, 0.482 | 0.468, 0.459 |
| 49 | 0.000, 0.147, 1.461, 1.980, 1.876, 2.035, 1.431, 0.317, 0.045 | 2.035, 1.990 | 2.159, 2.120 |

An F vacancy crosses the crystal along [0 1 0] over 0.96 ± 0.01 eV, within the (0 0 1) planes over 0.97 ± 0.02 eV and in all three directions over 2.16 ± 0.13 eV. The error is the change in the limiting hop's own barrier in a larger box,
  though a way in more directions may need an earlier row's hop too, and share its error. It leaves out any change in that hop's height above the lowest vacancy, and the potential's own error.

With no vacancies put in, no diffusion of F through the framework was resolved in 40 ps at up to 1125 K.

### Diffusion of F with vacancies

A perfect crystal this small has no vacancies, so 5 of its 252 F ions were taken out, the first at random and the rest far from it, and the cell was given a charge of +5. That stands for a doped sample whose dopants don't trap the vacancies. Each run had the lattice of the perfect crystal at its temperature, settled for 10 ps and was followed for 120 ps. D is a sixth of the slope of the mean squared displacement, between a tenth and four tenths of the run, with an error from resampling the ions. A hop is a move of over 1.8 Å in 2 ps. A run counts if under a tenth of the other atoms ended over 2 Å from where they began, and either D is over three times its error with ten ions beyond 2 Å, or over twice its error with five beyond 6 Å.

| Time (ps) | 810 K (Å²) | 890 K (Å²) | 970 K (Å²) | 1050 K (Å²) | 1120 K (Å²) |
| --- | --- | --- | --- | --- | --- |
| 0.1 | 0.300 | 0.334 | 0.361 | 0.389 | 0.415 |
| 0.2 | 0.383 | 0.432 | 0.466 | 0.501 | 0.535 |
| 0.3 | 0.385 | 0.436 | 0.470 | 0.503 | 0.538 |
| 0.6 | 0.362 | 0.399 | 0.433 | 0.461 | 0.492 |
| 1.1 | 0.342 | 0.385 | 0.420 | 0.449 | 0.485 |
| 2.0 | 0.348 | 0.395 | 0.431 | 0.463 | 0.493 |
| 3.6 | 0.355 | 0.399 | 0.434 | 0.473 | 0.504 |
| 6.6 | 0.353 | 0.419 | 0.443 | 0.485 | 0.524 |
| 12.0 | 0.362 | 0.437 | 0.454 | 0.509 | 0.558 |
| 18.0 | 0.377 | 0.462 | 0.464 | 0.533 | 0.596 |
| 24.0 | 0.388 | 0.478 | 0.490 | 0.547 | 0.624 |
| 30.0 | 0.395 | 0.502 | 0.502 | 0.578 | 0.645 |
| 36.0 | 0.403 | 0.531 | 0.517 | 0.605 | 0.650 |
| 42.0 | 0.426 | 0.568 | 0.539 | 0.613 | 0.680 |
| 48.0 | 0.452 | 0.574 | 0.562 | 0.642 | 0.696 |

The Nernst–Einstein conductivity is σ = n q² D / kT, which takes the ions to move independently. The second conductivity uses the displacement of all the ions together over 5 ps, which includes their correlations but is noisier, and counts hops that are later undone. Where under two ions went beyond 6 Å, the motion may be only local, and both are upper limits.

| T (K) | Hops | Ions beyond 2 Å | Beyond 6 Å | Other atoms moved (%) | D (cm²/s) | Principal values of D (cm²/s) | σ, independent (S/cm) | σ, together (S/cm) |
| --- | --- | --- | --- | --- | --- | --- | --- | --- |
| 810 | 7 | 7 | 0 | 0 | not resolved |  |  |  |
| 890 | 15 | 15 | 0 | 0 | at most 6.70e-8 ± 2.03e-8 | 8.01e-8, 6.80e-8, 5.29e-8 | 5.16e-3 | 2.89e-2 ± 4.80e-3 |
| 970 | 15 | 9 | 0 | 0 | not resolved |  |  |  |
| 1050 | 12 | 14 | 0 | 0 | at most 6.11e-8 ± 1.90e-8 | 1.29e-7, 4.17e-8, 1.24e-8 | 3.98e-3 | 3.31e-2 ± 6.34e-3 |
| 1120 | 23 | 20 | 0 | 1 | at most 6.02e-8 ± 1.86e-8 | 1.01e-7, 5.86e-8, 2.12e-8 | 3.68e-3 | 2.64e-2 ± 3.97e-3 |

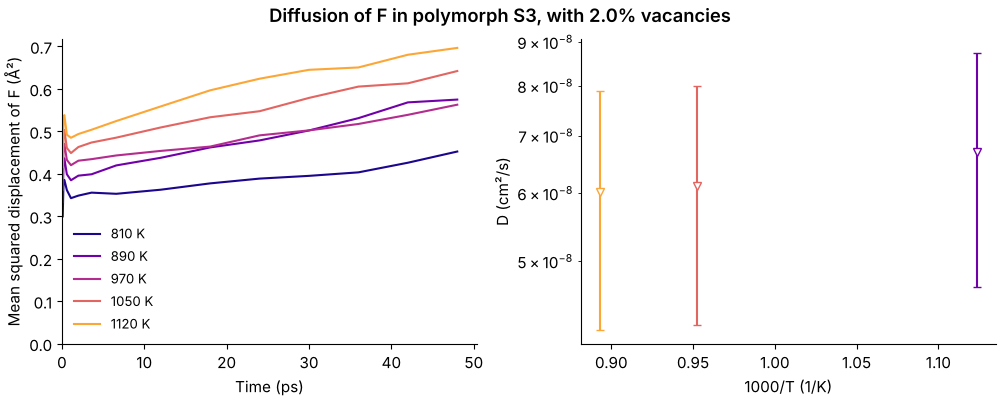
The mean squared displacement of F in polymorph S3 with 2.0% of its sites empty, and its diffusion coefficient against inverse temperature in the runs with a resolved D and an intact framework. Open triangles are upper limits, from runs in which under two ions went 6 Å, and no line is fitted to them.

At 1120 K the slope is 0.003615 Å²/ps, so D = 0.003615/6 Å²/ps = 6.02 × 10⁻⁸ cm²/s. There n = 247/6718 Å³ = 3.68 × 10²² cm⁻³, q = e and kT = 0.0965 eV. So σ = 3.68 × 10²² × 1.602 × 10⁻¹⁹ × 6.02 × 10⁻⁸ / 0.0965 = 3.68 × 10⁻³ S/cm.

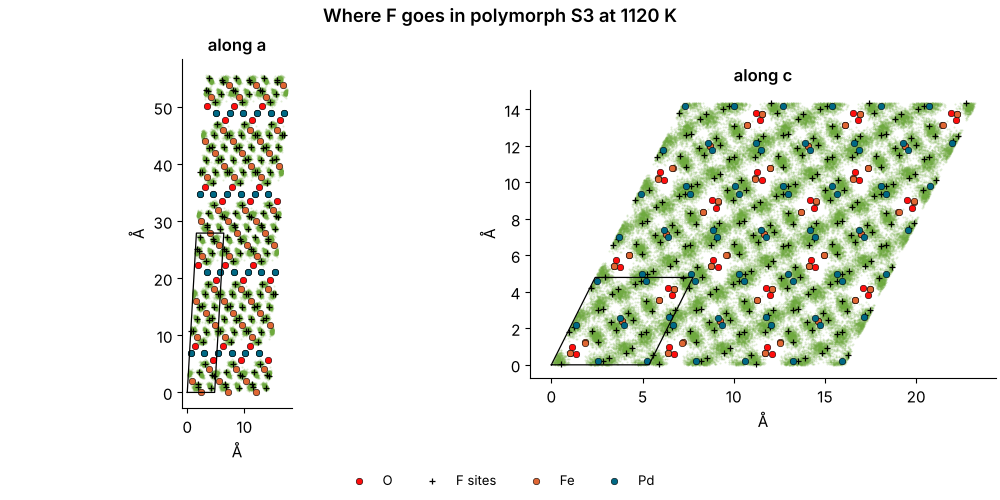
The positions that F took in polymorph S3 at 1120 K (small dots), from 40 frames folded into one cell and repeated. Crosses are its sites at rest, and circles the other atoms.

With 5 vacancies on 252 F sites (2.0%), F has a D of at most 6.0 × 10⁻⁸ cm²/s at 1120 K, which by Nernst and Einstein is a conductivity of at most 3.7 × 10⁻³ S/cm. Under three of the runs that count showed ions travelling beyond 6 Å, which is too few for an activation energy. In no run that counts did two ions go beyond 6 Å, so transport over long distances wasn't shown, and the conductivity may be only an upper limit. The number of vacancies was chosen and not calculated, and an undoped crystal would usually have far fewer and conduct less.

In the bands of F the potential warned, for 15% of the configurations, that its answers are less reliable.

In the runs with vacancies the potential warned, for 23% of the configurations, that its answers are less reliable.

The bands of polymorph S3 start from the undistorted cell, and after molecular dynamics at 300 K the crystal relaxes to a form 1.0 meV per atom below its undistorted cell, in which the barriers may differ.

Further known sources of error: forms, sites, paths or phases that the search missed.

